# Simulated properties of AgB3PbF12, polymorph S16

The nominal charges in AgB3PbF12 are Ag +1, B +3, Pb +2 and F -1. A structure search gave the polymorphs and their orderings their names. “The learned potential” is the interatomic potential of that search. These logs supplement a report on the compound, whose other calculations supply the inputs that aren't derived here.

S16, an ordered state, as relaxed in r²SCAN+rVV10 with no U, in fractional coordinates:
P1; a 4.468, b 9.427, c 10.427, α 83.4, β 87.7, γ 78.8
Ag 0.015 0.977 0.021
Ag 0.029 0.983 0.519
B 0.526 0.082 0.249
B 0.528 0.887 0.788
B 0.315 0.649 0.121
B 0.367 0.295 0.541
B 0.693 0.673 0.497
B 0.971 0.319 0.920
Pb 0.813 0.382 0.272
Pb 0.261 0.585 0.767
F 0.629 0.960 0.678
F 0.625 0.589 0.403
F 0.434 0.376 0.637
F 0.429 0.009 0.360
F 0.843 0.312 0.045
F 0.206 0.663 0.994
F 0.490 0.018 0.139
F 0.557 0.952 0.899
F 0.187 0.771 0.180
F 0.204 0.192 0.591
F 0.853 0.776 0.444
F 0.963 0.194 0.866
F 0.837 0.091 0.259
F 0.697 0.740 0.805
F 0.633 0.625 0.119
F 0.647 0.232 0.483
F 0.414 0.737 0.555
F 0.803 0.443 0.844
F 0.268 0.346 0.924
F 0.860 0.580 0.597
F 0.361 0.229 0.235
F 0.219 0.876 0.776
F 0.204 0.391 0.442
F 0.235 0.521 0.191
Ag has 8 F at 2.42–2.88 Å (uncounted ones from 2.96); B has 4 F at 1.37–1.44 Å; Pb has 10 F at 2.50–2.77 Å.
By those neighbours, the Ag polyhedra share corners and edges with one another and form sheets; no two B share an anion; the Pb polyhedra share edges with one another and form chains. All the bonds between cations and anions together form a three-dimensional network.

A calculation below may use another cell or other axes, or relax the structure again.

## Thermal expansion and heat capacity of polymorph S16

The phonons here are calculated in the learned interatomic potential that was used for the structure search.

A harmonic crystal doesn't expand. A real one does because its frequencies change with strain, so that straining it can lower the phonons' free energy at the cost of some elastic energy. Two routes are taken. The first expands to first order about the static structure, which gives every direction. The second finds the least of the free energy over several volumes, which also gives the bulk modulus against temperature, but it keeps the static shape of the cell at each volume. Neither includes the change of frequency that the phonons' own amplitudes bring.

### Polymorph S16

The structure (P1, 34 atoms) was taken from DFT and relaxed again in the learned potential, since phonons need a structure at rest in the forces that are used. Its volume went from 12.585 to 13.045 Å³ per atom, a change of 3.7%, and the furthest that an atom moved within the cell was 0.191 Å. The conventional cell is then a = 4.502, b = 9.594 and c = 10.521 Å, with α = 83.2°, β = 87.6° and γ = 79.5°.

The force constants come from moving each of the 34 atoms of the primitive cell by ±0.02 Å along three axes, in a supercell of 2720 atoms. On a mesh of 14×6×6 wave vectors, which avoids Γ, the frequencies reach 37.08 THz and average 12.50 THz. As interpolated, the lowest is imaginary, at 0.25i THz, and the 0.02% of the modes that are imaginary or under 0.1 THz are left out of every sum.

The softest interpolated modes were calculated again in supercells that hold their wave vectors, which are given in the conventional cell's reciprocal axes.

| q | Atoms in the supercell | Lowest mode as interpolated (THz) | Calculated directly (THz) |
| --- | --- | --- | --- |
| (−1/12, −1/12, −1/12) | 408 | 0.31i | 0.28 |
| (0, 1/8, 0) | 272 | 0.07i | 0.16 |

The mesh's modes are spread as follows, per atom of the crystal. Each mode is divided among the elements by their shares of its kinetic energy.

| Frequency (THz) | All | B | F | Ag | Pb |
| --- | --- | --- | --- | --- | --- |
| 0.00 to 1.24 | 0.1809 | 0.0051 | 0.0681 | 0.0639 | 0.0438 |
| 1.24 to 2.47 | 0.4171 | 0.0144 | 0.2550 | 0.0676 | 0.0801 |
| 2.47 to 3.71 | 0.4625 | 0.0229 | 0.3786 | 0.0259 | 0.0351 |
| 3.71 to 4.94 | 0.2930 | 0.0159 | 0.2500 | 0.0119 | 0.0151 |
| 4.94 to 6.18 | 0.0579 | 0.0046 | 0.0448 | 0.0067 | 0.0018 |
| 9.89 to 11.13 | 0.2937 | 0.0002 | 0.2933 | 0.0001 | 0.0001 |
| 11.13 to 12.36 | 0.0593 | 0.0001 | 0.0591 | 0.0001 | 0.0000 |
| 14.83 to 16.07 | 0.3755 | 0.0293 | 0.3460 | 0.0001 | 0.0001 |
| 16.07 to 17.31 | 0.1539 | 0.0110 | 0.1428 | 0.0000 | 0.0000 |
| 22.25 to 23.49 | 0.0906 | 0.0019 | 0.0887 | 0.0000 | 0.0000 |
| 23.49 to 24.72 | 0.0859 | 0.0010 | 0.0849 | 0.0000 | 0.0000 |
| 28.43 to 29.67 | 0.0673 | 0.0544 | 0.0129 | 0.0000 | 0.0000 |
| 29.67 to 30.91 | 0.0888 | 0.0717 | 0.0170 | 0.0000 | 0.0000 |
| 30.91 to 32.14 | 0.0921 | 0.0745 | 0.0175 | 0.0000 | 0.0001 |
| 32.14 to 33.38 | 0.0727 | 0.0579 | 0.0148 | 0.0000 | 0.0000 |
| 33.38 to 34.61 | 0.0747 | 0.0592 | 0.0155 | 0.0000 | 0.0000 |
| 34.61 to 35.85 | 0.0872 | 0.0687 | 0.0184 | 0.0000 | 0.0000 |
| 35.85 to 37.09 | 0.0466 | 0.0366 | 0.0100 | 0.0000 | 0.0000 |

#### Heat capacity and entropy

With x = hν/kT, a mode adds k·x²eˣ/(eˣ − 1)² to the heat capacity, k[x/(eˣ − 1) − ln(1 − e⁻ˣ)] to the entropy, and hν/2 + kT ln(1 − e⁻ˣ) to the free energy. These are averaged over the mesh, and given per atom. The mean square frequency is 282.78 THz², which corresponds to a Debye temperature of (h/k)·√(5⟨ν²⟩/3) = 1042 K.

| T (K) | Free energy (meV) | Energy (meV) | Entropy (k) | Cv (k) | Cv (J/(g K)) |
| --- | --- | --- | --- | --- | --- |
| 0 | 77.52 | 77.52 | 0.0000 | 0.0000 | 0.0000 |
| 30 | 77.30 | 77.97 | 0.2586 | 0.4648 | 0.1142 |
| 40 | 77.01 | 78.46 | 0.4201 | 0.6623 | 0.1627 |
| 50 | 76.58 | 79.10 | 0.5859 | 0.8228 | 0.2021 |
| 75 | 74.89 | 81.19 | 0.9753 | 1.0921 | 0.2682 |
| 100 | 72.41 | 83.74 | 1.3150 | 1.2692 | 0.3117 |
| 125 | 69.25 | 86.64 | 1.6141 | 1.4146 | 0.3474 |
| 150 | 65.48 | 89.83 | 1.8838 | 1.5449 | 0.3794 |
| 200 | 56.31 | 96.99 | 2.3603 | 1.7721 | 0.4352 |
| 250 | 45.22 | 105.05 | 2.7768 | 1.9621 | 0.4819 |
| 300 | 32.44 | 113.85 | 3.1490 | 2.1211 | 0.5210 |
| 350 | 18.14 | 123.29 | 3.4862 | 2.2536 | 0.5535 |
| 400 | 2.44 | 133.24 | 3.7945 | 2.3634 | 0.5805 |
| 450 | −14.52 | 143.62 | 4.0783 | 2.4541 | 0.6028 |
| 500 | −32.67 | 154.36 | 4.3409 | 2.5290 | 0.6212 |
| 600 | −72.16 | 176.68 | 4.8126 | 2.6425 | 0.6490 |
| 700 | −115.45 | 199.81 | 5.2263 | 2.7216 | 0.6685 |
| 800 | −162.10 | 223.52 | 5.5936 | 2.7783 | 0.6824 |
| 900 | −211.74 | 247.65 | 5.9234 | 2.8198 | 0.6926 |
| 1000 | −264.09 | 272.09 | 6.2221 | 2.8509 | 0.7002 |

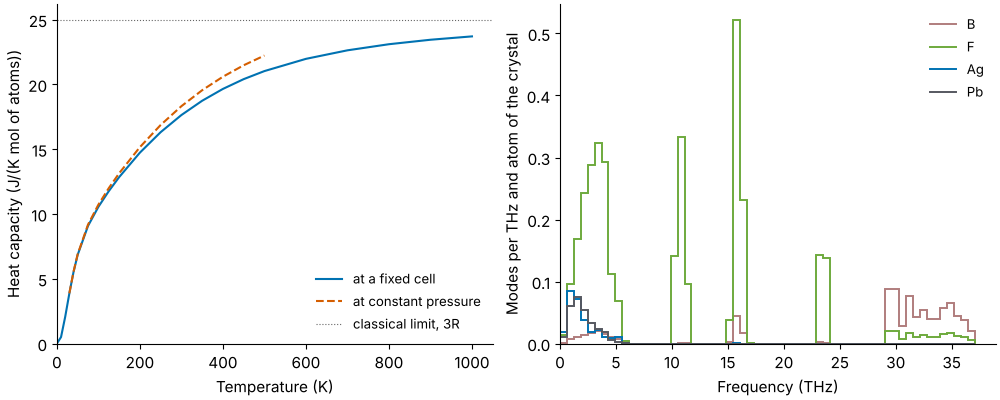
The lattice's heat capacity in S16 (left), and the density of the phonons from which it comes, divided among the elements by their shares of each mode's kinetic energy (right). The curve at constant pressure ends before the strain from warming passes 1.7% in the mean or 3% in one direction.

#### Stiffness

The cell was strained by ±0.6% in each of the six Voigt directions, with shears as engineering strains, and its atoms were relaxed each time. x, y and z are the Cartesian axes in which the conventional cell's unit vectors are a = (1.000, 0.000, 0.000), b = (0.182, 0.983, 0.000), c = (0.042, 0.114, 0.993). Stresses are in GPa, and positive in tension.

| Strain | xx | yy | zz | yz | xz | xy | Energy (meV/atom) | Largest shift (Å) |
| --- | --- | --- | --- | --- | --- | --- | --- | --- |
| +xx | 0.261 | 0.084 | 0.066 | −0.014 | 0.013 | 0.013 | 0.065 | 0.019 |
| −xx | −0.281 | −0.090 | −0.070 | 0.015 | −0.016 | −0.014 | 0.068 | 0.018 |
| +yy | 0.084 | 0.206 | 0.102 | −0.016 | −0.009 | 0.008 | 0.054 | 0.027 |
| −yy | −0.089 | −0.212 | −0.106 | 0.017 | 0.009 | −0.007 | 0.052 | 0.027 |
| +zz | 0.066 | 0.101 | 0.225 | 0.029 | −0.015 | 0.017 | 0.055 | 0.026 |
| −zz | −0.072 | −0.108 | −0.234 | −0.030 | 0.016 | −0.018 | 0.057 | 0.026 |
| +yz | −0.015 | −0.017 | 0.029 | 0.081 | 0.001 | 0.021 | 0.024 | 0.017 |
| −yz | 0.014 | 0.016 | −0.031 | −0.082 | −0.001 | −0.020 | 0.024 | 0.016 |
| +xz | 0.014 | −0.010 | −0.015 | 0.001 | 0.050 | −0.008 | 0.016 | 0.014 |
| −xz | −0.015 | 0.008 | 0.015 | −0.001 | −0.051 | 0.009 | 0.016 | 0.014 |
| +xy | 0.013 | 0.006 | 0.017 | 0.020 | −0.009 | 0.050 | 0.016 | 0.019 |
| −xy | −0.014 | −0.009 | −0.018 | −0.021 | 0.008 | −0.050 | 0.012 | 0.019 |

Each column of the stiffness is the difference between two such stresses over 0.012. So C₁₁ = (0.261 − (−0.281))/0.012 = 45.1 GPa. Making the matrix symmetric and giving it the relaxed structure's symmetry changes no entry by more than 0.1 GPa.

| C (GPa) | xx | yy | zz | yz | xz | xy |
| --- | --- | --- | --- | --- | --- | --- |
| xx | 45.1 | 14.5 | 11.4 | −2.5 | 2.5 | 2.3 |
| yy | 14.5 | 34.9 | 17.4 | −2.7 | −1.5 | 1.2 |
| zz | 11.4 | 17.4 | 38.2 | 5.0 | −2.6 | 2.9 |
| yz | −2.5 | −2.7 | 5.0 | 13.6 | 0.2 | 3.4 |
| xz | 2.5 | −1.5 | −2.6 | 0.2 | 8.4 | −1.4 |
| xy | 2.3 | 1.2 | 2.9 | 3.4 | −1.4 | 8.3 |

Its least eigenvalue is 5.3 GPa, so it resists every strain. Its inverse is the compliance S, and one over the sum of S's upper left nine entries is the static bulk modulus under even pressure, 22.1 GPa.

#### Grüneisen parameters

The force constants were calculated again in each of the twelve strained cells. A mode with eigenvector e and angular frequency ω then has γᵢ = −⟨e|∂D/∂εᵢ|e⟩/(2ω²) = −∂ln ω/∂εᵢ, where D is the dynamical matrix, and its volume parameter is the mean of γ along x, y and z. The optical modes at Γ are these. Modes within 0.005 THz share their mean. No separate long-range electric term is added to the phonons, so the splitting of longitudinal from transverse optical modes is missing at Γ and rough near it.

| Mode | THz | Mostly | γ xx | γ yy | γ zz | γ volume |
| --- | --- | --- | --- | --- | --- | --- |
| 4 | 0.53 | Ag 71% | 2.11 | 6.38 | 5.37 | 4.62 |
| 5 | 0.92 | Ag 50% | 2.41 | 3.59 | 2.97 | 2.99 |
| 6 | 0.97 | Pb 67% | 0.66 | 0.44 | −0.10 | 0.33 |
| 7 | 1.19 | Ag 47% | 0.56 | −1.44 | 1.31 | 0.14 |
| 8 | 1.27 | F 58% | 1.97 | −0.04 | 2.02 | 1.32 |
| 9 | 1.42 | F 47% | 3.78 | 4.58 | 3.28 | 3.88 |
| 10 | 1.44 | F 82% | 5.04 | 0.30 | −1.07 | 1.42 |
| 11 | 1.59 | F 73% | 2.59 | 0.83 | −0.33 | 1.03 |
| 12 | 1.64 | F 60% | 2.53 | 1.26 | −0.34 | 1.15 |
| 13 | 1.69 | F 52% | 1.16 | 1.19 | 2.01 | 1.45 |
| 14 | 1.83 | F 59% | 0.99 | 0.14 | −1.67 | −0.18 |
| 15 | 1.89 | F 63% | 2.35 | −1.05 | 0.88 | 0.73 |
| 16 | 1.94 | F 61% | 1.48 | 0.82 | 0.29 | 0.86 |
| 17 | 2.04 | F 63% | 3.46 | 0.26 | 1.17 | 1.63 |
| 18 | 2.17 | F 79% | 3.07 | 1.19 | 0.21 | 1.49 |
| 19 | 2.23 | F 71% | 2.20 | −0.22 | −1.31 | 0.22 |
| 20 | 2.25 | F 73% | 2.83 | 1.43 | 1.57 | 1.94 |
| 21 | 2.33 | F 78% | 1.67 | 2.85 | 1.83 | 2.12 |
| 22 | 2.39 | F 80% | 2.51 | 1.48 | 2.36 | 2.12 |
| 23 | 2.58 | F 88% | 3.35 | 1.90 | 1.60 | 2.28 |
| 24 | 2.63 | F 89% | 1.68 | 1.51 | 0.31 | 1.17 |
| 25 | 2.71 | F 79% | 1.95 | 1.23 | 2.19 | 1.79 |
| 26 | 2.87 | F 77% | 5.18 | 1.13 | 2.37 | 2.89 |
| 27 | 2.94 | F 89% | 2.71 | 2.78 | 2.15 | 2.55 |
| 28 | 2.98 | F 85% | 1.44 | 0.28 | 2.51 | 1.41 |
| 29 | 2.99 | F 91% | 3.10 | 2.55 | 1.65 | 2.43 |
| 30 | 3.09 | F 85% | 2.06 | 2.71 | 1.53 | 2.10 |
| 31 | 3.20 | F 85% | 2.41 | 1.54 | 1.46 | 1.80 |
| 32 | 3.23 | F 72% | 1.15 | 1.20 | 1.86 | 1.40 |
| 33 | 3.31 | F 71% | 2.06 | 1.43 | 1.56 | 1.68 |
| 34 | 3.42 | F 76% | 1.71 | 2.07 | 1.38 | 1.72 |
| 35 | 3.56 | F 75% | 1.85 | 2.16 | 1.49 | 1.83 |
| 36 | 3.56 | F 78% | 1.85 | 2.16 | 1.49 | 1.83 |
| 37 | 3.78 | F 91% | 2.80 | 2.48 | 2.17 | 2.48 |
| 38 | 3.82 | F 77% | 1.40 | 0.94 | 1.30 | 1.21 |
| 39 | 3.89 | F 89% | 1.32 | 1.24 | 1.03 | 1.20 |
| 40 | 3.95 | F 93% | 1.40 | 0.92 | 1.45 | 1.26 |
| 41 | 4.15 | F 89% | 1.74 | 1.58 | 1.58 | 1.63 |
| 42 | 4.23 | F 90% | 1.21 | 1.34 | 1.59 | 1.38 |
| 43 | 4.35 | F 80% | 1.85 | 1.04 | 1.80 | 1.56 |
| 44 | 4.40 | F 77% | 1.77 | 1.99 | 2.52 | 2.09 |
| 45 | 4.62 | F 90% | 0.46 | 1.50 | 0.79 | 0.92 |
| 46 | 4.64 | F 81% | 0.87 | 1.32 | 0.56 | 0.92 |
| 47 | 5.05 | F 87% | 0.46 | 1.43 | 0.99 | 0.96 |
| 48 | 5.51 | F 78% | 0.14 | 1.47 | 0.11 | 0.57 |
| 49 | 10.04 | F 100% | 0.01 | −0.02 | 0.16 | 0.05 |
| 50 | 10.18 | F 100% | −0.06 | −0.06 | 0.09 | −0.01 |
| 51 | 10.47 | F 100% | 0.26 | 0.18 | 0.36 | 0.26 |
| 52 | 10.53 | F 100% | 0.18 | 0.15 | 0.24 | 0.19 |
| 53 | 10.72 | F 100% | 0.23 | 0.27 | 0.22 | 0.24 |
| 54 | 10.77 | F 100% | 0.17 | 0.08 | 0.29 | 0.18 |
| 55 | 10.88 | F 100% | 0.14 | 0.24 | 0.11 | 0.16 |
| 56 | 10.90 | F 100% | 0.09 | 0.28 | 0.21 | 0.19 |
| 57 | 10.94 | F 100% | 0.41 | 0.53 | 0.15 | 0.36 |
| 58 | 11.13 | F 100% | 0.49 | 0.35 | 0.10 | 0.31 |
| 59 | 11.34 | F 100% | 0.16 | 0.36 | 0.15 | 0.22 |
| 60 | 11.41 | F 100% | 0.12 | 0.32 | 0.31 | 0.25 |
| 61 | 15.49 | F 91% | −0.01 | −0.07 | 0.00 | −0.03 |
| 62 | 15.54 | F 92% | 0.03 | 0.18 | 0.14 | 0.12 |
| 63 | 15.56 | F 91% | 0.04 | 0.19 | 0.16 | 0.13 |
| 64 | 15.58 | F 92% | 0.08 | 0.08 | 0.03 | 0.06 |
| 65 | 15.60 | F 92% | 0.13 | −0.01 | 0.14 | 0.08 |
| 66 | 15.63 | F 92% | 0.12 | 0.13 | 0.07 | 0.11 |
| 67 | 15.67 | F 92% | 0.08 | 0.05 | 0.12 | 0.08 |
| 68 | 15.73 | F 92% | 0.16 | 0.07 | 0.22 | 0.15 |
| 69 | 15.78 | F 92% | 0.11 | 0.03 | 0.16 | 0.10 |
| 70 | 15.86 | F 92% | 0.10 | 0.01 | 0.18 | 0.10 |
| 71 | 15.92 | F 92% | 0.18 | 0.17 | 0.09 | 0.15 |
| 72 | 15.92 | F 93% | 0.18 | 0.17 | 0.09 | 0.15 |
| 73 | 16.07 | F 92% | 0.15 | 0.09 | 0.06 | 0.10 |
| 74 | 16.09 | F 92% | 0.15 | 0.14 | 0.05 | 0.11 |
| 75 | 16.14 | F 93% | 0.15 | 0.15 | 0.06 | 0.12 |
| 76 | 16.15 | F 93% | 0.16 | 0.14 | 0.10 | 0.13 |
| 77 | 16.58 | F 93% | 0.14 | 0.15 | 0.14 | 0.14 |
| 78 | 16.59 | F 93% | 0.16 | 0.15 | 0.17 | 0.16 |
| 79 | 23.36 | F 98% | 0.08 | 0.08 | 0.13 | 0.10 |
| 80 | 23.38 | F 97% | 0.09 | 0.09 | 0.13 | 0.10 |
| 81 | 23.46 | F 98% | 0.06 | 0.11 | 0.10 | 0.09 |
| 82 | 23.53 | F 99% | 0.03 | 0.10 | 0.09 | 0.07 |
| 83 | 23.57 | F 99% | 0.09 | 0.13 | 0.15 | 0.12 |
| 84 | 23.71 | F 99% | 0.07 | 0.13 | 0.14 | 0.11 |
| 85 | 29.08 | B 81% | −0.14 | −0.05 | 0.19 | 0.00 |
| 86 | 29.27 | B 81% | −0.10 | −0.12 | 0.19 | −0.01 |
| 87 | 29.46 | B 81% | −0.21 | 0.08 | 0.09 | −0.01 |
| 88 | 29.50 | B 81% | −0.29 | 0.19 | 0.12 | 0.00 |
| 89 | 30.15 | B 81% | −0.16 | 0.08 | 0.11 | 0.01 |
| 90 | 30.39 | B 81% | −0.15 | 0.12 | 0.13 | 0.03 |
| 91 | 31.05 | B 81% | 0.20 | −0.01 | −0.03 | 0.05 |
| 92 | 31.39 | B 81% | 0.22 | 0.00 | −0.15 | 0.02 |
| 93 | 31.69 | B 81% | 0.25 | −0.05 | −0.15 | 0.02 |
| 94 | 31.99 | B 80% | 0.14 | 0.07 | 0.01 | 0.07 |
| 95 | 32.44 | B 79% | 0.16 | 0.09 | 0.07 | 0.11 |
| 96 | 34.08 | B 79% | 0.23 | 0.08 | 0.23 | 0.18 |
| 97 | 34.40 | B 79% | 0.21 | 0.30 | 0.19 | 0.23 |
| 98 | 34.44 | B 79% | 0.20 | 0.31 | 0.16 | 0.22 |
| 99 | 34.74 | B 79% | 0.21 | 0.12 | 0.25 | 0.19 |
| 100 | 34.91 | B 79% | 0.19 | 0.18 | 0.12 | 0.16 |
| 101 | 36.52 | B 79% | 0.15 | 0.15 | 0.21 | 0.17 |
| 102 | 36.65 | B 78% | 0.22 | 0.20 | 0.22 | 0.21 |

Over the whole mesh, with the branches numbered by frequency at each wave vector:

| Branch | Range (THz) | Mean γ | Its standard deviation | Heat capacity at 300 K (k) | Mostly |
| --- | --- | --- | --- | --- | --- |
| 1 | 0.25i to 0.71 | 3.81 | 2.68 | 0.983 | Ag 49% |
| 2 | 0.19 to 0.92 | 1.49 | 1.59 | 0.999 | F 45% |
| 3 | 0.35 to 1.04 | 1.43 | 1.22 | 0.998 | F 41% |
| 4 | 0.54 to 1.14 | 1.59 | 0.92 | 0.998 | F 40% |
| 5 | 0.86 to 1.21 | 1.71 | 0.99 | 0.997 | Ag 39% |
| 6 | 0.93 to 1.31 | 1.87 | 0.85 | 0.997 | Ag 37% |
| 7 | 1.05 to 1.43 | 1.80 | 0.94 | 0.997 | F 43% |
| 8 | 1.16 to 1.57 | 1.48 | 0.80 | 0.996 | F 43% |
| 9 | 1.25 to 1.61 | 1.73 | 0.78 | 0.995 | F 43% |
| 10 | 1.39 to 1.70 | 1.35 | 0.73 | 0.995 | F 52% |
| 11 | 1.50 to 1.78 | 1.13 | 0.60 | 0.994 | F 54% |
| 12 | 1.57 to 1.84 | 0.98 | 0.50 | 0.994 | F 60% |
| 13 | 1.64 to 1.91 | 0.84 | 0.44 | 0.993 | F 63% |
| 14 | 1.74 to 1.97 | 0.76 | 0.40 | 0.992 | F 66% |
| 15 | 1.79 to 2.06 | 0.94 | 0.41 | 0.992 | F 63% |
| 16 | 1.91 to 2.14 | 1.01 | 0.42 | 0.991 | F 66% |
| 17 | 1.99 to 2.22 | 1.14 | 0.35 | 0.990 | F 69% |
| 18 | 2.12 to 2.31 | 1.14 | 0.36 | 0.990 | F 72% |
| 19 | 2.19 to 2.47 | 1.21 | 0.39 | 0.989 | F 75% |
| 20 | 2.25 to 2.57 | 1.48 | 0.34 | 0.988 | F 76% |
| 21 | 2.31 to 2.61 | 1.53 | 0.31 | 0.987 | F 76% |
| 22 | 2.37 to 2.70 | 1.73 | 0.35 | 0.986 | F 77% |
| 23 | 2.43 to 2.76 | 1.83 | 0.42 | 0.985 | F 80% |
| 24 | 2.58 to 2.85 | 1.89 | 0.32 | 0.984 | F 81% |
| 25 | 2.67 to 2.93 | 1.85 | 0.29 | 0.983 | F 81% |
| 26 | 2.78 to 3.01 | 1.92 | 0.33 | 0.982 | F 82% |
| 27 | 2.86 to 3.11 | 1.87 | 0.34 | 0.981 | F 83% |
| 28 | 2.93 to 3.16 | 1.69 | 0.30 | 0.980 | F 82% |
| 29 | 2.99 to 3.25 | 1.78 | 0.29 | 0.979 | F 83% |
| 30 | 3.07 to 3.30 | 1.88 | 0.25 | 0.978 | F 83% |
| 31 | 3.10 to 3.36 | 1.86 | 0.22 | 0.977 | F 82% |
| 32 | 3.24 to 3.42 | 1.79 | 0.28 | 0.976 | F 82% |
| 33 | 3.32 to 3.48 | 1.88 | 0.23 | 0.976 | F 82% |
| 34 | 3.41 to 3.54 | 1.94 | 0.21 | 0.975 | F 82% |
| 35 | 3.47 to 3.64 | 1.90 | 0.22 | 0.973 | F 84% |
| 36 | 3.56 to 3.74 | 1.87 | 0.27 | 0.972 | F 86% |
| 37 | 3.66 to 3.85 | 1.89 | 0.26 | 0.971 | F 86% |
| 38 | 3.76 to 3.94 | 1.61 | 0.33 | 0.969 | F 86% |
| 39 | 3.83 to 4.03 | 1.45 | 0.39 | 0.968 | F 87% |
| 40 | 3.93 to 4.18 | 1.46 | 0.33 | 0.966 | F 87% |
| 41 | 4.02 to 4.27 | 1.48 | 0.34 | 0.964 | F 89% |
| 42 | 4.08 to 4.34 | 1.46 | 0.26 | 0.963 | F 87% |
| 43 | 4.14 to 4.50 | 1.51 | 0.23 | 0.962 | F 87% |
| 44 | 4.23 to 4.70 | 1.43 | 0.26 | 0.960 | F 84% |
| 45 | 4.37 to 4.76 | 1.39 | 0.17 | 0.957 | F 82% |
| 46 | 4.57 to 5.03 | 1.32 | 0.16 | 0.953 | F 79% |
| 47 | 4.85 to 5.36 | 1.05 | 0.29 | 0.947 | F 82% |
| 48 | 5.20 to 5.70 | 0.64 | 0.06 | 0.941 | F 74% |
| 49 | 10.04 to 10.18 | 0.07 | 0.01 | 0.808 | F 100% |
| 50 | 10.17 to 10.23 | 0.01 | 0.01 | 0.805 | F 100% |
| 51 | 10.43 to 10.52 | 0.20 | 0.03 | 0.795 | F 100% |
| 52 | 10.50 to 10.61 | 0.21 | 0.03 | 0.793 | F 100% |
| 53 | 10.62 to 10.73 | 0.24 | 0.03 | 0.789 | F 100% |
| 54 | 10.68 to 10.82 | 0.25 | 0.03 | 0.786 | F 100% |
| 55 | 10.86 to 10.93 | 0.22 | 0.02 | 0.781 | F 100% |
| 56 | 10.89 to 11.00 | 0.20 | 0.03 | 0.779 | F 100% |
| 57 | 10.93 to 11.04 | 0.22 | 0.04 | 0.778 | F 100% |
| 58 | 11.03 to 11.13 | 0.26 | 0.03 | 0.775 | F 100% |
| 59 | 11.35 to 11.52 | 0.25 | 0.02 | 0.762 | F 100% |
| 60 | 11.40 to 11.54 | 0.27 | 0.02 | 0.761 | F 100% |
| 61 | 15.36 to 15.49 | 0.03 | 0.04 | 0.616 | F 92% |
| 62 | 15.39 to 15.56 | 0.08 | 0.03 | 0.615 | F 92% |
| 63 | 15.48 to 15.57 | 0.06 | 0.04 | 0.613 | F 92% |
| 64 | 15.50 to 15.59 | 0.10 | 0.02 | 0.612 | F 92% |
| 65 | 15.53 to 15.64 | 0.09 | 0.03 | 0.611 | F 92% |
| 66 | 15.56 to 15.65 | 0.11 | 0.02 | 0.610 | F 92% |
| 67 | 15.58 to 15.69 | 0.09 | 0.02 | 0.609 | F 92% |
| 68 | 15.61 to 15.75 | 0.11 | 0.03 | 0.607 | F 92% |
| 69 | 15.68 to 15.85 | 0.10 | 0.03 | 0.604 | F 92% |
| 70 | 15.73 to 15.89 | 0.12 | 0.02 | 0.602 | F 92% |
| 71 | 15.85 to 15.92 | 0.12 | 0.01 | 0.600 | F 92% |
| 72 | 15.89 to 15.95 | 0.13 | 0.01 | 0.598 | F 92% |
| 73 | 16.03 to 16.10 | 0.12 | 0.01 | 0.593 | F 92% |
| 74 | 16.08 to 16.14 | 0.11 | 0.01 | 0.591 | F 92% |
| 75 | 16.12 to 16.19 | 0.16 | 0.02 | 0.589 | F 93% |
| 76 | 16.15 to 16.30 | 0.13 | 0.01 | 0.587 | F 93% |
| 77 | 16.55 to 16.59 | 0.15 | 0.00 | 0.574 | F 93% |
| 78 | 16.58 to 16.69 | 0.15 | 0.01 | 0.572 | F 93% |
| 79 | 23.35 to 23.40 | 0.10 | 0.00 | 0.349 | F 98% |
| 80 | 23.38 to 23.47 | 0.11 | 0.01 | 0.348 | F 98% |
| 81 | 23.45 to 23.50 | 0.07 | 0.01 | 0.346 | F 98% |
| 82 | 23.47 to 23.58 | 0.08 | 0.01 | 0.345 | F 98% |
| 83 | 23.52 to 23.60 | 0.11 | 0.01 | 0.344 | F 99% |
| 84 | 23.55 to 23.70 | 0.11 | 0.00 | 0.342 | F 99% |
| 85 | 29.09 to 29.59 | 0.02 | 0.02 | 0.205 | B 81% |
| 86 | 29.26 to 29.75 | 0.00 | 0.01 | 0.202 | B 81% |
| 87 | 29.44 to 29.93 | 0.00 | 0.01 | 0.199 | B 81% |
| 88 | 29.55 to 30.15 | −0.01 | 0.02 | 0.194 | B 81% |
| 89 | 29.93 to 30.51 | 0.00 | 0.02 | 0.188 | B 81% |
| 90 | 30.44 to 31.16 | 0.05 | 0.01 | 0.176 | B 81% |
| 91 | 31.04 to 31.42 | 0.02 | 0.03 | 0.172 | B 81% |
| 92 | 31.29 to 31.78 | 0.03 | 0.02 | 0.165 | B 81% |
| 93 | 31.74 to 32.72 | 0.06 | 0.02 | 0.154 | B 80% |
| 94 | 31.96 to 32.87 | 0.08 | 0.02 | 0.151 | B 80% |
| 95 | 32.46 to 33.58 | 0.09 | 0.02 | 0.141 | B 80% |
| 96 | 33.40 to 34.15 | 0.11 | 0.04 | 0.134 | B 79% |
| 97 | 34.12 to 34.51 | 0.22 | 0.02 | 0.125 | B 79% |
| 98 | 34.42 to 34.80 | 0.22 | 0.03 | 0.122 | B 79% |
| 99 | 34.67 to 35.62 | 0.20 | 0.04 | 0.117 | B 79% |
| 100 | 35.00 to 36.56 | 0.21 | 0.02 | 0.111 | B 79% |
| 101 | 35.30 to 36.67 | 0.20 | 0.02 | 0.106 | B 79% |
| 102 | 35.64 to 37.08 | 0.23 | 0.01 | 0.102 | B 78% |

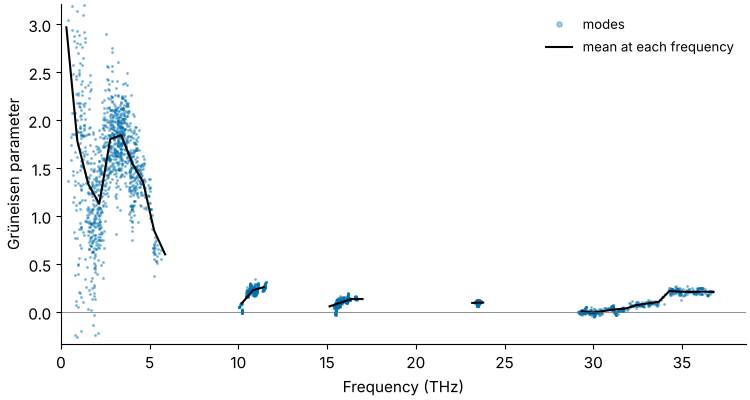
The volume Grüneisen parameters of 2,500 modes of S16 picked at random from the mesh, of which 26 lie outside the plot. A positive one softens as the crystal swells. Modes with a negative one hold 2.4% of the heat capacity at 300 K.

#### Expansion to first order

Warming at a fixed cell builds up a thermal pressure, positive in compression, whose slope with temperature is Σ c·γᵢ/V over the modes, where c is a mode's heat capacity. Letting the cell yield turns that into α = S·Σ c·γ/V. At 300 K, Cv = 2.1211 k per atom and V = 13.045 Å³ per atom, so Cv/V = 2.2449 MPa/K.

| Direction | γ, weighted by heat capacity | Thermal pressure's slope (MPa/K) | α (10⁻⁶/K) |
| --- | --- | --- | --- |
| xx | 1.336 | 2.999 | 48.90 |
| yy | 0.990 | 2.223 | 35.58 |
| zz | 0.871 | 1.956 | 23.64 |
| yz | −0.001 | −0.003 | 13.65 |
| xz | 0.181 | 0.407 | 42.80 |
| xy | −0.011 | −0.025 | −28.38 |

The first three add up to a volume coefficient of 108.1×10⁻⁶/K, and the shears are engineering strains. The tensor's principal values are 5.5, 38.3, 64.3×10⁻⁶/K. Zero-point motion alone swells the static cell by 1.09% in volume. The heat capacity at constant pressure adds T·V·α·C·α, which is 0.0822 k per atom at 300 K.

| T (K) | γ = αBV/Cv | α along a (10⁻⁶/K) | along b | along c | α volume | Volume over the static one (%) | Cp (J/(K mol of atoms)) |
| --- | --- | --- | --- | --- | --- | --- | --- |
| 30 | 1.721 | 17.62 | 8.04 | 10.20 | 38.32 | 1.136 | 3.876 |
| 40 | 1.656 | 25.35 | 11.97 | 12.98 | 52.55 | 1.181 | 5.533 |
| 50 | 1.624 | 31.00 | 15.47 | 15.52 | 63.99 | 1.240 | 6.886 |
| 75 | 1.567 | 39.10 | 21.42 | 19.82 | 81.97 | 1.425 | 9.184 |
| 100 | 1.501 | 42.93 | 24.67 | 22.15 | 91.23 | 1.642 | 10.720 |
| 125 | 1.425 | 45.01 | 26.60 | 23.55 | 96.57 | 1.878 | 11.994 |
| 150 | 1.351 | 46.29 | 27.86 | 24.48 | 100.00 | 2.124 | 13.142 |
| 200 | 1.227 | 47.71 | 29.40 | 25.69 | 104.13 | 2.635 | 15.160 |
| 250 | 1.133 | 48.45 | 30.32 | 26.45 | 106.53 | 3.162 | 16.868 |
| 300 | 1.064 | 48.90 | 30.93 | 27.00 | 108.12 | 3.699 | 18.319 |
| 350 | 1.012 | 49.19 | 31.38 | 27.42 | 109.25 | 4.243 | 19.550 |
| 400 | 0.973 | 49.40 | 31.72 | 27.74 | 110.11 | 4.791 | 20.592 |
| 450 | 0.942 | 49.56 | 31.97 | 28.00 | 110.77 | 5.343 | 21.476 |
| 500 | 0.919 | 49.69 | 32.18 | 28.20 | 111.30 | 5.899 | 22.227 |

Under 30 K the mesh is too coarse for the few modes that count. By 600 K the strain from warming has passed 1.7% in the mean or 3% in one direction, and a theory of first order gives no value.

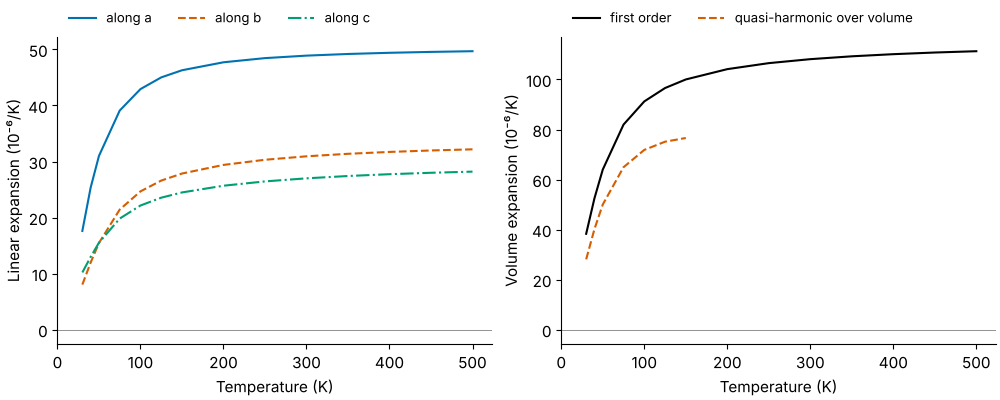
The coefficients of thermal expansion of S16, along the conventional cell's axes to first order (left) and of its volume (right). The first-order curves end before the strain from warming passes 1.7% in the mean or 3% in one direction. The quasi-harmonic curve ends where its least free energy leaves the volumes in the fit, or at 1,000 K.

#### The quasi-harmonic approximation over volume

At each of these volumes the cell's shape and the atoms were relaxed in the static potential, and the phonons were calculated again. Energies are in meV per atom, the static one being measured from the static minimum.

| Change (%) | Volume (Å³/atom) | Static energy | Static pressure (GPa) | Lowest mode (THz) | Mean (THz) | Phonons' free energy at 0 K | 300 K | 600 K | 900 K | In the fit |
| --- | --- | --- | --- | --- | --- | --- | --- | --- | --- | --- |
| −3.5 | 12.589 | 1.21 | 0.890 | 0.26i | 12.616 | 78.27 | 34.78 | −67.75 | −205.22 | yes |
| −2.0 | 12.784 | 0.38 | 0.480 | 0.26i | 12.562 | 77.93 | 33.73 | −69.73 | −208.16 | yes |
| −1.0 | 12.915 | 0.09 | 0.230 | 0.24i | 12.528 | 77.72 | 33.07 | −70.97 | −209.98 | yes |
| 0.0 | 13.045 | 0.00 | 0.000 | 0.24i | 12.496 | 77.52 | 32.44 | −72.16 | −211.75 | yes |
| 1.0 | 13.176 | 0.09 | −0.211 | 0.24i | 12.467 | 77.34 | 31.83 | −73.33 | −213.47 | yes |
| 2.0 | 13.306 | 0.34 | −0.410 | 0.27i | 12.441 | 77.18 | 31.35 | −74.22 | −214.80 | yes |
| 3.5 | 13.502 | 0.96 | −0.609 | 0.32i | 12.390 | 76.87 | 30.39 | −75.64 | −216.53 | no |
| 5.0 | 13.697 | 1.78 | −0.730 | 0.26i | 12.377 | 76.78 | 29.96 | −76.86 | −218.71 | no |
| 7.0 | 13.958 | 3.06 | −0.836 | 0.26i | 12.355 | 76.65 | 29.70 | −77.33 | −219.39 | no |
| 9.5 | 14.284 | 4.90 | −0.968 | 0.27i | 12.321 | 76.44 | 28.99 | −78.69 | −221.41 | no |

Modes that are imaginary or under 0.1 THz are left out of the sums, and take their entropy with them. So the fit uses the longest run of volumes round the static one in which a real lowest mode keeps a third of its frequency, the share that is left out changes by under 0.05%, the cell relaxed, and the results lie on smooth curves.

The static energy is fitted by a third-order Birch–Murnaghan curve, which gives the calculated pressures within 0.01 GPa, and the phonons' free energy by a parabola, which misses it at 300 K by at most 0.038 meV per atom. Their sum F is least at the equilibrium volume. There B = V·∂²F/∂V², α = (∂s/∂V)/B with s the entropy, and Cp = Cv + T·V·B·α².

| T (K) | Volume (Å³/atom) | B (GPa) | α volume (10⁻⁶/K) | The same to first order | Cp (J/(K mol of atoms)) |
| --- | --- | --- | --- | --- | --- |
| 0 | 13.1769 | 22.3 | 0.0 | 0.0 | 0.000 |
| 50 | 13.1916 | 22.2 | 50.0 | 64.0 | 6.951 |
| 75 | 13.2109 | 22.2 | 64.9 | 82.0 | 9.210 |
| 100 | 13.2337 | 22.3 | 71.8 | 91.2 | 10.705 |
| 125 | 13.2581 | 22.3 | 75.1 | 96.6 | 11.939 |
| 150 | 13.2832 | 22.3 | 76.6 | 100.0 | 13.049 |

By 200 K the least free energy has left the volumes in the fit, and no value is given.

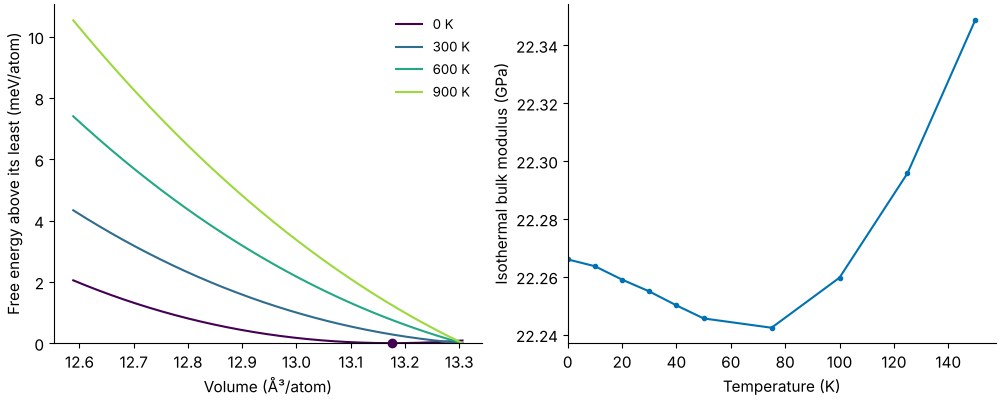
The fitted quasi-harmonic free energy of S16 against volume, each curve measured from its own lowest value, with a dot on each minimum that lies inside the range (left). The bulk modulus is the curvature at the minimum (right).

#### Error bars

The first-order calculation was repeated with a supercell of 1360 atoms, a mesh of 10×4×4 and strains of ±1.0%. Its lowest mode is 0.23i THz. At 300 K the two runs give the following.

| Run | α along a (10⁻⁶/K) | along b | along c | α volume | γ = αBV/Cv | Static B (GPa) | Cp (J/(K mol of atoms)) | Entropy (J/(K mol of atoms)) |
| --- | --- | --- | --- | --- | --- | --- | --- | --- |
| Main | 48.90 | 30.93 | 27.00 | 108.12 | 1.06 | 22.09 | 18.32 | 26.18 |
| Repeated | 49.95 | 31.88 | 27.07 | 107.28 | 1.05 | 22.07 | 18.33 | 26.20 |

The route over volume ends at 150 K, so the two theories' difference there is carried to 300 K in proportion to the temperature.

| Value | Source | Arithmetic | Change |
| --- | --- | --- | --- |
| Volume expansion, first order (10⁻⁶/K) | supercell, mesh and strain | 107.28 − 108.12 | −0.84 |
| Volume expansion, first order (10⁻⁶/K) | the two theories | (76.60 − 100.00) × 300/150 | −46.80 |
| Grüneisen parameter, αBV/Cv | supercell, mesh and strain | 1.05 − 1.06 | −0.01 |
| Grüneisen parameter, αBV/Cv | the two theories | −46.80 × 0.0098, which is BV/Cv in 10⁶ K | −0.46 |
| Cp (J/(K mol of atoms)) | supercell, mesh and strain | 18.33 − 18.32 | 0.01 |
| Cp (J/(K mol of atoms)) | the expansion's bar | 2 × 46.81/108.12 × 0.68, which is Cp − Cv | 0.59 |
| Vibrational entropy (J/(K mol of atoms)) | supercell, mesh and strain | 26.20 − 26.18 | 0.02 |
| Static bulk modulus (GPa) | supercell, mesh and strain | 22.07 − 22.09 | −0.02 |

A value's bar is the root of the sum of the squares of its changes, and at least one in the last place that is printed.

### The polymorph's values

| At 300 K | Value | Error bar | The bar covers |
| --- | --- | --- | --- |
| Volume expansion, first order (10⁻⁶/K) | 108.1 | ±46.8 | supercell, mesh and strain; the two theories |
| Grüneisen parameter, αBV/Cv | 1.06 | ±0.46 | supercell, mesh and strain; the two theories |
| Cp (J/(K mol of atoms)) | 18.32 | ±0.59 | supercell, mesh and strain; the expansion's bar |
| Vibrational entropy (J/(K mol of atoms)) | 26.18 | ±0.02 | supercell, mesh and strain |
| Static bulk modulus (GPa) | 22.1 | ±0.1 | supercell, mesh and strain |
| Cp (J/(g K)) | 0.541 | ±0.017 | supercell, mesh and strain; the expansion's bar |
| Debye temperature of the hot limit, from the mean square frequency (K) | 1042 | not calculated | nothing |

The linear expansion of S16 at 300 K, to first order and in 10⁻⁶/K, is:

| Run | Along a | Along b | Along c | Least principal value | Middle | Greatest |
| --- | --- | --- | --- | --- | --- | --- |
| Main | 48.9 | 30.9 | 27.0 | 5.5 | 38.3 | 64.3 |
| Repeated with other settings | 50.0 | 31.9 | 27.1 | 6.6 | 35.5 | 65.3 |

As a test, six supercells were drawn from the harmonic phonons' own distribution of displacements, with zero-point motion. This is the rms force that the harmonic constants miss in them, as a share of the whole, at the first of 100, 300 and 600 K where it passes 40%. The test's supercell is smaller than the phonons', and has harmonic constants of its own. A large share need not shift an element's mean frequency much.

| T (K) | All atoms of S16 | B | F | Ag | Pb |
| --- | --- | --- | --- | --- | --- |
| 100 | 29% | 24% | 33% | 43% | 23% |
| 300 | 51% | 32% | 60% | 75% | 42% |

No bar covers anharmonicity beyond the quasi-harmonic level or the functional's error. With the force constants interpolated between the supercell's own wave vectors, S16 has imaginary modes down to 0.31i THz, which are left out of any sum that meets them. At q = (−1/12, −1/12, −1/12) in the conventional cell's reciprocal axes, interpolation gives 0.31i THz, and a supercell that holds that wave vector gives 0.28 THz. So that mode is an artefact of the interpolation. False softness tends to overstate the atoms' thermal motion, and makes other values that hang on the lowest modes less sure. In S16 51% of the rms force at 300 K isn't harmonic, so its values at that temperature and above are rough. For Ag in S16 43% of the rms force isn't harmonic at 100 K, so that element's motion is rough from there. No separate long-range electric term is added to the phonons, so the splitting of longitudinal from transverse optical modes is missing at Γ and rough near it. Values above room temperature assume that the phase survives.

## Inelastic neutron scattering of polymorph S16

The phonons here are calculated in the learned interatomic potential that was used for the structure search.

A neutron that creates a phonon loses that phonon's energy, so the scattering at each momentum transfer Q maps the spectrum. For one mode of angular frequency ω and eigenvector e, the strength is |Σ b·exp(−Q·U·Q/2)·(Q·e)/√m|²·(n + 1)·ħ/(2ω). Σ runs over the primitive cell's N atoms, b is the natural element's coherent scattering length in pymatgen's table, U the atom's mean square displacement, m its mass and n the mode's occupation. The dynamical matrix is taken at Q with the atoms' positions in its phases, so e already holds the phase factor through which the atoms interfere. S(Q, E) is the sum of the strengths in an energy bin, averaged over the directions of Q, and divided by N and by the bin's width. Modes under 0.1 THz are left out.

### Polymorph S16

The phonons are the learned potential's, from a supercell of 2720 atoms. In each of 40 shells of Q, 0.25 1/Å thick, 100 vectors were drawn at random. The table gives S(Q, E) in thousandths of fm² per meV and atom, averaged over ranges of Q in 1/Å. Empty rows are skipped. Below the optical modes the scattering comes from few of the vectors, and is the least sure. Warming fills the low modes, but its thermal factor also weakens every one-phonon line, so the warm spectrum can lie under the cold one at high energies.

| Energy (meV) | 20 K, Q 0 to 2 | 20 K, Q 2 to 4 | 20 K, Q 4 to 6 | 20 K, Q 6 to 8 | 20 K, Q 8 to 10 | 300 K, Q 2 to 10 |
| --- | --- | --- | --- | --- | --- | --- |
| 0.0 to 2.6 | 7.4 | 38.6 | 112.9 | 183.3 | 280.3 | 362.1 |
| 2.6 to 5.2 | 10.1 | 92.8 | 240.7 | 380.6 | 579.6 | 500.8 |
| 5.2 to 7.8 | 8.6 | 88.0 | 214.5 | 326.5 | 497.2 | 300.4 |
| 7.8 to 10.5 | 8.9 | 77.0 | 189.6 | 300.1 | 435.9 | 201.4 |
| 10.5 to 13.1 | 10.2 | 69.4 | 178.6 | 278.0 | 402.0 | 158.5 |
| 13.1 to 15.7 | 10.0 | 62.1 | 148.8 | 240.2 | 359.3 | 126.4 |
| 15.7 to 18.3 | 7.1 | 43.6 | 105.5 | 171.9 | 252.2 | 81.8 |
| 18.3 to 20.9 | 4.3 | 14.9 | 40.6 | 64.5 | 98.0 | 28.8 |
| 20.9 to 23.5 | 1.7 | 6.5 | 16.3 | 28.3 | 41.5 | 11.3 |
| 23.5 to 26.2 | 0.0 | 0.0 | 0.0 | 0.0 | 0.2 | 0.0 |
| 39.2 to 41.8 | 0.2 | 1.4 | 4.0 | 5.9 | 6.5 | 1.0 |
| 41.8 to 44.5 | 2.0 | 12.3 | 33.2 | 54.1 | 68.5 | 11.3 |
| 44.5 to 47.1 | 2.3 | 10.9 | 30.6 | 48.8 | 59.6 | 10.8 |
| 47.1 to 49.7 | 0.8 | 3.8 | 10.2 | 17.1 | 21.8 | 3.7 |
| 62.8 to 65.4 | 1.9 | 10.3 | 53.1 | 65.8 | 101.7 | 17.6 |
| 65.4 to 68.0 | 1.7 | 7.1 | 35.8 | 46.4 | 69.6 | 12.4 |
| 68.0 to 70.6 | 0.5 | 2.1 | 10.3 | 13.5 | 19.8 | 3.5 |
| 94.1 to 96.8 | 0.4 | 0.9 | 3.8 | 6.5 | 7.0 | 1.4 |
| 96.8 to 99.4 | 2.0 | 4.0 | 16.4 | 26.6 | 31.1 | 6.0 |
| 117.7 to 120.3 | 0.0 | 0.0 | 0.0 | 0.0 | 0.0 | 0.0 |
| 120.3 to 122.9 | 0.5 | 4.8 | 7.5 | 17.3 | 22.2 | 5.4 |
| 122.9 to 125.5 | 0.4 | 4.6 | 6.2 | 13.7 | 18.8 | 4.5 |
| 125.5 to 128.1 | 0.1 | 1.3 | 2.0 | 4.0 | 5.4 | 1.3 |
| 128.1 to 130.8 | 0.3 | 4.0 | 5.7 | 13.4 | 17.3 | 4.1 |
| 130.8 to 133.4 | 0.2 | 2.0 | 3.1 | 7.3 | 9.1 | 2.2 |
| 133.4 to 136.0 | 0.2 | 2.5 | 3.4 | 8.9 | 10.7 | 2.5 |
| 136.0 to 138.6 | 0.1 | 1.9 | 2.4 | 6.3 | 8.1 | 1.8 |
| 138.6 to 141.2 | 0.1 | 1.4 | 2.3 | 5.5 | 6.9 | 1.6 |
| 141.2 to 143.8 | 0.3 | 3.6 | 4.8 | 12.1 | 15.3 | 3.4 |
| 143.8 to 146.4 | 0.2 | 2.6 | 3.4 | 8.8 | 11.0 | 2.4 |
| 146.4 to 149.1 | 0.1 | 1.8 | 2.6 | 6.7 | 8.0 | 1.8 |
| 149.1 to 151.7 | 0.1 | 1.6 | 2.3 | 5.5 | 6.5 | 1.5 |
| 151.7 to 154.3 | 0.0 | 0.3 | 0.4 | 1.1 | 1.5 | 0.3 |

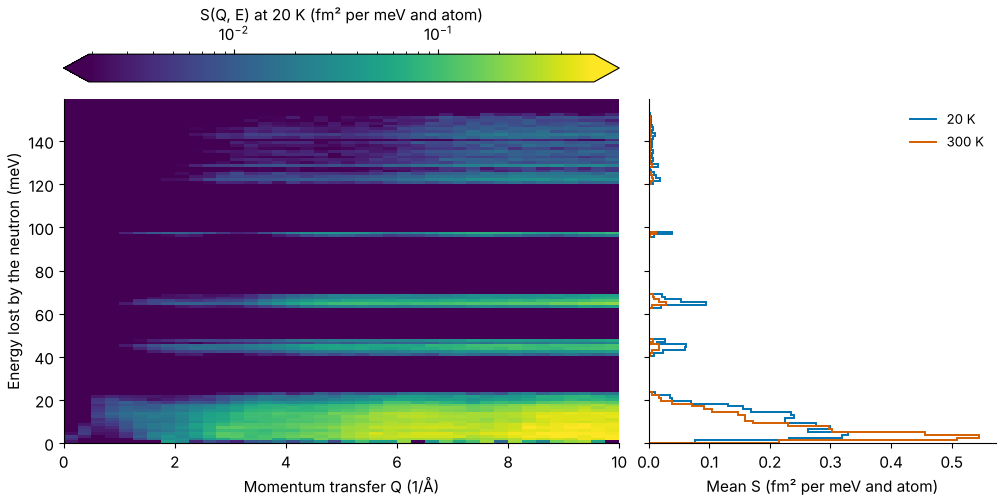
The coherent one-phonon scattering by a powder of S16 at 20 K (left, on a logarithmic scale), and its mean over Q from 2 to 10 1/Å at two temperatures (right). The speckle comes from sampling 100 vectors in each shell of Q.

These are the peaks of the mean spectrum at 20 K. A peak is a bin, 1.31 meV wide, that stands over three combined standard errors above the dip between it and any higher one. The search starts after the first bin that lies wholly above 0.1 THz, and at most the ten highest are listed.

| Energy (meV) | THz | S (fm² per meV and atom) | Standard error of S over ten batches of directions |
| --- | --- | --- | --- |
| 4.6 | 1.11 | 0.3282 | ±0.0048 |
| 7.2 | 1.74 | 0.2998 | ±0.0043 |
| 12.4 | 3.00 | 0.2390 | ±0.0023 |
| 45.1 | 10.91 | 0.0617 | ±0.0009 |
| 47.7 | 11.54 | 0.0265 | ±0.0003 |
| 64.7 | 15.65 | 0.0943 | ±0.0008 |
| 97.4 | 23.55 | 0.0390 | ±0.0004 |
| 122.3 | 29.56 | 0.0180 | ±0.0004 |
| 128.8 | 31.14 | 0.0148 | ±0.0003 |
| 143.2 | 34.62 | 0.0100 | ±0.0002 |

### Limits

As a test, six supercells were drawn from the harmonic phonons' own distribution of displacements, with zero-point motion. This is the rms force that the harmonic constants miss in them, as a share of the whole, at the first of 100, 300 and 600 K where it passes 40%. The test's supercell is smaller than the phonons', and has harmonic constants of its own. A large share need not shift an element's mean frequency much.

| T (K) | All atoms of S16 | B | F | Ag | Pb |
| --- | --- | --- | --- | --- | --- |
| 100 | 29% | 24% | 33% | 43% | 23% |
| 300 | 51% | 32% | 60% | 75% | 42% |

The bars cover the sampling alone. Incoherent scattering, absorption, scattering by several phonons and the modes' widths are left out, as is which Q and E an instrument can reach. With the force constants interpolated between the supercell's own wave vectors, S16 has imaginary modes down to 0.31i THz, which are left out of any sum that meets them. At q = (−1/12, −1/12, −1/12) in the conventional cell's reciprocal axes, interpolation gives 0.31i THz, and a supercell that holds that wave vector gives 0.28 THz. So that mode is an artefact of the interpolation. False softness tends to overstate the atoms' thermal motion, and makes other values that hang on the lowest modes less sure. In S16 51% of the rms force at 300 K isn't harmonic, so its values at that temperature and above are rough. For Ag in S16 43% of the rms force isn't harmonic at 100 K, so that element's motion is rough from there. No separate long-range electric term is added to the phonons, so the splitting of longitudinal from transverse optical modes is missing at Γ and rough near it. Neutrons are strongly absorbed by natural B, and that absorption is left out.

## Powder patterns and thermal motion of polymorph S16

DFT here is VASP in r²SCAN+rVV10.

The phonons here are calculated in the learned interatomic potential that was used for the structure search.

A powder pattern is how a laboratory would recognise the phase. The lines' places follow from the cell by Bragg's law, λ = 2d sin θ, and their strengths from the structure factor F = Σ f·exp(−2π² g·U·g)·exp(2πi g·r), summed over the atoms. Here g is the reciprocal vector of length 1/d, r an atom's place, U its tensor of mean square displacements, and f its scattering strength. For X-rays f starts at the atomic number and falls with sin θ/λ, and for neutrons it's a fixed length, which doesn't grow with the atomic number. Both come from standard tables for neutral, natural atoms. The wavelength is set to λ = 1.5406 Å (copper Kα₁) throughout.

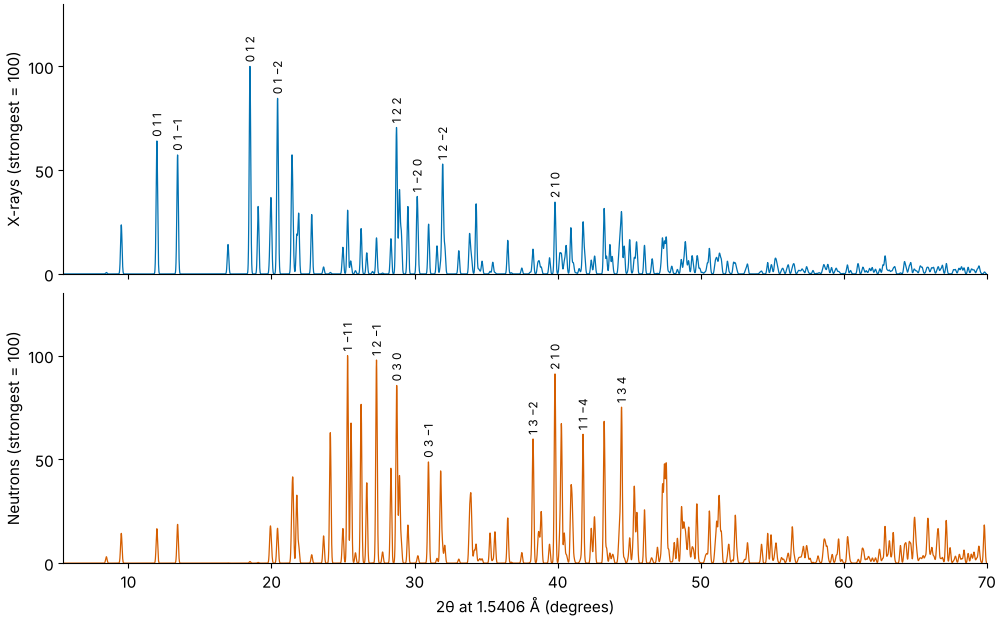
The calculated powder pattern of S16, for X-rays (top) and neutrons (bottom). Lines are given a full width of 0.12°, and some strong peaks are labelled, in the conventional cell of S16, by the reflection that adds the most at their top.

### Polymorph S16

DFT's static cell, in P1, has a = 4.468, b = 9.427 and c = 10.427 Å, with α = 83.4°, β = 87.7° and γ = 78.8°. The thermal strain comes from the learned potential's phonons in twelve strained cells. To first order it is the elastic compliance times Σ E·γ/V, where E is a mode's energy with its zero-point part, γ its Grüneisen tensor and V the volume. At 300 K that gives 1.58%, 1.10% and 0.99% along a, b and c. The cell then has a = 4.538, b = 9.531 and c = 10.530 Å, with α = 83.0°, β = 87.0° and γ = 79.2°, which is 3.7% larger in volume. The fractional coordinates are left as DFT's.

#### Thermal motion

An atom of mass m has U = Σ E·e·e*/(m·ω²), averaged over the mesh's wave vectors and summed over the branches, where E is a mode's energy with its zero-point part and e the atom's part of its eigenvector. These come from the learned potential's harmonic phonons, on a mesh of 14×6×6. A finite mesh misses a little of the longest waves' motion. At 300 K the distinct sites have the following, in Å², with B = 8π²U for the mean.

| Element and Wyckoff letter | x | y | z | Least U | Middle | Greatest | Mean U | B |
| --- | --- | --- | --- | --- | --- | --- | --- | --- |
| B a | 0.5263 | 0.0821 | 0.2489 | 0.0177 | 0.0186 | 0.0282 | 0.0215 | 1.70 |
| B a | 0.5281 | 0.8868 | 0.7884 | 0.0173 | 0.0192 | 0.0268 | 0.0211 | 1.67 |
| B a | 0.3146 | 0.6493 | 0.1211 | 0.0158 | 0.0224 | 0.0285 | 0.0222 | 1.76 |
| B a | 0.3675 | 0.2953 | 0.5411 | 0.0161 | 0.0228 | 0.0250 | 0.0213 | 1.68 |
| B a | 0.6935 | 0.6727 | 0.4968 | 0.0171 | 0.0227 | 0.0236 | 0.0212 | 1.67 |
| B a | 0.9713 | 0.3192 | 0.9200 | 0.0169 | 0.0241 | 0.0298 | 0.0236 | 1.86 |
| F a | 0.6289 | 0.9602 | 0.6783 | 0.0234 | 0.0396 | 0.0740 | 0.0457 | 3.61 |
| F a | 0.6249 | 0.5891 | 0.4030 | 0.0179 | 0.0320 | 0.0658 | 0.0385 | 3.04 |
| F a | 0.4338 | 0.3762 | 0.6375 | 0.0169 | 0.0332 | 0.0717 | 0.0406 | 3.20 |
| F a | 0.4287 | 0.0085 | 0.3596 | 0.0230 | 0.0454 | 0.0642 | 0.0442 | 3.49 |
| F a | 0.8430 | 0.3120 | 0.0452 | 0.0205 | 0.0477 | 0.0786 | 0.0489 | 3.86 |
| F a | 0.2062 | 0.6631 | 0.9942 | 0.0198 | 0.0468 | 0.0805 | 0.0490 | 3.87 |
| F a | 0.4895 | 0.0184 | 0.1388 | 0.0200 | 0.0445 | 0.0666 | 0.0437 | 3.45 |
| F a | 0.5567 | 0.9522 | 0.8985 | 0.0197 | 0.0425 | 0.0723 | 0.0448 | 3.54 |
| F a | 0.1867 | 0.7706 | 0.1796 | 0.0221 | 0.0499 | 0.0686 | 0.0468 | 3.70 |
| F a | 0.2041 | 0.1924 | 0.5908 | 0.0237 | 0.0435 | 0.0635 | 0.0435 | 3.44 |
| F a | 0.8534 | 0.7756 | 0.4438 | 0.0227 | 0.0454 | 0.0626 | 0.0436 | 3.44 |
| F a | 0.9632 | 0.1937 | 0.8664 | 0.0220 | 0.0490 | 0.0868 | 0.0526 | 4.15 |
| F a | 0.8372 | 0.0908 | 0.2593 | 0.0178 | 0.0331 | 0.0603 | 0.0370 | 2.92 |
| F a | 0.6967 | 0.7400 | 0.8046 | 0.0201 | 0.0268 | 0.0426 | 0.0298 | 2.35 |
| F a | 0.6333 | 0.6250 | 0.1186 | 0.0212 | 0.0284 | 0.0799 | 0.0432 | 3.41 |
| F a | 0.6468 | 0.2315 | 0.4834 | 0.0230 | 0.0306 | 0.0428 | 0.0321 | 2.54 |
| F a | 0.4143 | 0.7367 | 0.5550 | 0.0227 | 0.0306 | 0.0439 | 0.0324 | 2.56 |
| F a | 0.8028 | 0.4434 | 0.8437 | 0.0192 | 0.0268 | 0.0478 | 0.0313 | 2.47 |
| F a | 0.2681 | 0.3460 | 0.9236 | 0.0223 | 0.0296 | 0.0953 | 0.0491 | 3.88 |
| F a | 0.8603 | 0.5795 | 0.5969 | 0.0167 | 0.0361 | 0.0586 | 0.0371 | 2.93 |
| F a | 0.3607 | 0.2294 | 0.2349 | 0.0192 | 0.0295 | 0.0460 | 0.0316 | 2.49 |
| F a | 0.2189 | 0.8763 | 0.7757 | 0.0171 | 0.0315 | 0.0565 | 0.0350 | 2.76 |
| F a | 0.2038 | 0.3913 | 0.4416 | 0.0159 | 0.0365 | 0.0575 | 0.0366 | 2.89 |
| F a | 0.2351 | 0.5214 | 0.1913 | 0.0172 | 0.0275 | 0.0560 | 0.0336 | 2.65 |
| Ag a | 0.0148 | 0.9768 | 0.0206 | 0.0259 | 0.0338 | 0.0463 | 0.0353 | 2.79 |
| Ag a | 0.0289 | 0.9832 | 0.5186 | 0.0200 | 0.0363 | 0.1165 | 0.0576 | 4.55 |
| Pb a | 0.8126 | 0.3822 | 0.2724 | 0.0158 | 0.0190 | 0.0227 | 0.0191 | 1.51 |
| Pb a | 0.2611 | 0.5851 | 0.7669 | 0.0163 | 0.0209 | 0.0239 | 0.0204 | 1.61 |

| T (K) | Mean U of B | Mean U of F | Mean U of Ag | Mean U of Pb |
| --- | --- | --- | --- | --- |
| 0 | 0.0037 | 0.0061 | 0.0035 | 0.0016 |
| 100 | 0.0086 | 0.0149 | 0.0158 | 0.0068 |
| 200 | 0.0151 | 0.0275 | 0.0311 | 0.0132 |
| 300 | 0.0218 | 0.0405 | 0.0465 | 0.0198 |
| 400 | 0.0286 | 0.0536 | 0.0619 | 0.0263 |
| 600 | 0.0423 | 0.0799 | 0.0927 | 0.0394 |
| 900 | 0.0630 | 0.1196 | 0.1391 | 0.0591 |

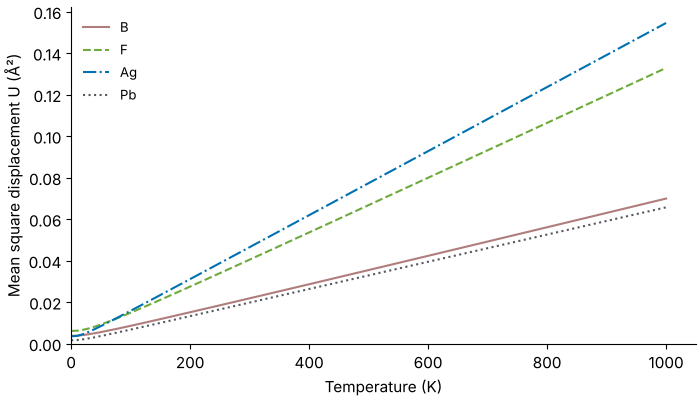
The harmonic mean square displacement along one direction in S16, averaged over directions and over each element's atoms. What remains at 0 K is zero-point motion.

#### The strongest X-ray line, worked through

For 0 1 2, d = 4.7934 Å, so 2θ = 18.50° and sin θ/λ = 0.1043 per Å. Each element's sum is over its atoms in the calculated cell of 34, and holds their phases and thermal factors.

| Element | f (electrons) | Sum, real part | Imaginary part |
| --- | --- | --- | --- |
| B | 4.00 | −1.729 | −0.209 |
| F | 8.25 | −2.383 | −0.293 |
| Ag | 43.74 | 1.890 | 0.229 |
| Pb | 77.34 | 1.601 | 0.231 |

Adding f times each sum gives |F| = 181.6 electrons. The line's strength is |F|² times the number of equivalent reflections, 2, times the Lorentz and polarisation factor (1 + cos²2θ)/(sin²θ·cos θ) = 74.5. Neutrons have the same form without the factor 1 + cos²2θ.

#### Lines

From 2θ = 3.1° to 70°, 321 distinct reflections reach 1% of the strongest for X-rays or for neutrons. These are the 150 strongest. Reflections that overlap are listed apart.

| h k l | d (Å) | 2θ (°) | Equivalents | X-ray F (electrons) | X-ray strength (strongest = 100) | Neutron F (fm) | Neutron strength (strongest = 100) |
| --- | --- | --- | --- | --- | --- | --- | --- |
| 0 1 0 | 9.3015 | 9.50 | 2 | 44.9 | 23.6 | 8.3 | 14.4 |
| 0 1 1 | 7.3766 | 11.99 | 2 | 93.4 | 64.1 | 11.2 | 16.6 |
| 0 1 −1 | 6.5846 | 13.44 | 2 | 99.2 | 57.4 | 13.3 | 18.7 |
| 0 0 2 | 5.2235 | 16.96 | 2 | 62.6 | 14.2 | 1.2 | 0.1 |
| 0 1 2 | 4.7934 | 18.50 | 2 | 181.6 | 100.0 | 3.7 | 0.8 |
| 0 2 0 | 4.6507 | 19.07 | 2 | 106.9 | 32.6 | 2.6 | 0.3 |
| 1 0 0 | 4.4561 | 19.91 | 2 | 73.4 | 14.1 | 17.0 | 14.1 |
| 0 2 1 | 4.4407 | 19.98 | 2 | 108.0 | 30.2 | 12.6 | 7.8 |
| 0 1 −2 | 4.3480 | 20.41 | 2 | 151.4 | 56.8 | 16.4 | 12.5 |
| 1 1 0 | 4.3390 | 20.45 | 2 | 119.6 | 35.2 | 10.9 | 5.6 |
| 1 0 1 | 4.1438 | 21.43 | 2 | 151.7 | 51.5 | 22.2 | 21.0 |
| 1 1 1 | 4.1292 | 21.50 | 2 | 85.0 | 16.0 | 27.8 | 32.6 |
| 0 2 −1 | 4.0797 | 21.77 | 2 | 91.4 | 18.1 | 28.1 | 32.5 |
| 1 0 −1 | 4.0552 | 21.90 | 2 | 115.8 | 28.7 | 14.1 | 8.1 |
| 1 1 −1 | 3.8952 | 22.81 | 2 | 120.7 | 28.6 | 10.4 | 4.1 |
| 1 −1 0 | 3.7603 | 23.64 | 2 | 42.9 | 3.4 | 19.3 | 13.1 |
| 0 2 2 | 3.6883 | 24.11 | 2 | 20.5 | 0.7 | 43.1 | 62.8 |
| −1 1 1 | 3.5617 | 24.98 | 2 | 70.7 | 8.1 | 18.1 | 10.4 |
| 1 2 0 | 3.5581 | 25.01 | 2 | 56.2 | 5.1 | 14.7 | 6.8 |
| 1 −1 1 | 3.5149 | 25.32 | 2 | 139.5 | 30.7 | 57.0 | 100.0 |
| 0 0 3 | 3.4823 | 25.56 | 2 | 31.8 | 1.6 | 38.1 | 43.9 |
| 1 1 2 | 3.4814 | 25.57 | 2 | 32.4 | 1.6 | 26.3 | 20.9 |
| 0 1 3 | 3.3905 | 26.26 | 2 | 122.3 | 21.8 | 51.7 | 76.5 |
| 1 0 −2 | 3.3411 | 26.66 | 2 | 84.8 | 10.2 | 37.3 | 38.7 |
| 1 2 −1 | 3.2595 | 27.34 | 2 | 113.8 | 17.4 | 60.7 | 97.8 |
| 1 1 −2 | 3.2104 | 27.77 | 2 | 18.2 | 0.4 | 14.5 | 5.4 |
| 0 1 −3 | 3.1458 | 28.35 | 2 | 117.0 | 17.0 | 43.0 | 45.7 |
| 1 2 2 | 3.1054 | 28.72 | 2 | 204.4 | 50.4 | 40.8 | 40.3 |
| 0 3 0 | 3.1005 | 28.77 | 2 | 150.0 | 27.1 | 47.6 | 54.5 |
| −1 1 2 | 3.0823 | 28.94 | 2 | 182.6 | 39.6 | 41.7 | 41.5 |
| 0 3 1 | 3.0692 | 29.07 | 2 | 128.5 | 19.5 | 20.8 | 10.2 |
| 1 −1 2 | 3.0222 | 29.53 | 2 | 168.9 | 32.5 | 28.3 | 18.4 |
| 1 −2 0 | 2.9591 | 30.18 | 2 | 171.3 | 31.9 | 5.3 | 0.6 |
| 0 2 3 | 2.9535 | 30.24 | 2 | 94.2 | 9.6 | 12.1 | 3.2 |
| −1 2 1 | 2.8872 | 30.95 | 2 | 11.2 | 0.1 | 28.2 | 16.7 |
| 0 3 −1 | 2.8841 | 30.98 | 2 | 152.5 | 23.9 | 40.5 | 34.4 |
| 1 1 3 | 2.8319 | 31.57 | 2 | 117.1 | 13.5 | 10.7 | 2.3 |
| 0 3 2 | 2.8103 | 31.82 | 2 | 65.7 | 4.2 | 40.9 | 33.4 |
| 1 −2 1 | 2.8087 | 31.84 | 2 | 13.0 | 0.2 | 23.6 | 11.1 |
| 1 2 −2 | 2.7996 | 31.94 | 2 | 182.3 | 32.0 | 20.9 | 8.7 |
| 1 3 0 | 2.7953 | 31.99 | 2 | 169.7 | 27.6 | 3.9 | 0.3 |
| 1 0 3 | 2.7846 | 32.12 | 2 | 110.1 | 11.5 | 15.4 | 4.7 |
| 1 0 −3 | 2.7049 | 33.09 | 2 | 112.1 | 11.2 | 10.2 | 1.9 |
| 0 2 −3 | 2.6467 | 33.84 | 2 | 146.3 | 18.2 | 34.2 | 20.8 |
| 1 2 3 | 2.6395 | 33.94 | 2 | 88.2 | 6.6 | 38.9 | 26.8 |
| −1 2 2 | 2.6348 | 34.00 | 2 | 72.8 | 4.5 | 19.9 | 7.0 |
| 1 3 −1 | 2.6220 | 34.17 | 2 | 2.7 | 0.0 | 18.2 | 5.8 |
| 1 1 −3 | 2.6129 | 34.29 | 2 | 99.6 | 8.2 | 15.5 | 4.2 |
| 0 0 4 | 2.6117 | 34.31 | 2 | 177.3 | 25.9 | 16.8 | 4.9 |
| −1 1 3 | 2.5819 | 34.72 | 2 | 87.5 | 6.1 | 11.1 | 2.1 |
| 0 3 −2 | 2.5422 | 35.28 | 2 | 40.0 | 1.2 | 29.7 | 14.5 |
| 1 −1 3 | 2.5290 | 35.47 | 2 | 85.9 | 5.6 | 9.3 | 1.4 |
| 1 −2 2 | 2.5185 | 35.62 | 2 | 29.7 | 0.7 | 30.5 | 15.1 |
| 0 3 3 | 2.4589 | 36.51 | 2 | 150.1 | 16.2 | 37.5 | 21.8 |
| 1 −3 0 | 2.3518 | 38.24 | 2 | 74.0 | 3.6 | 30.3 | 13.1 |
| 1 3 −2 | 2.3488 | 38.29 | 2 | 121.4 | 9.5 | 60.1 | 51.3 |
| 0 4 1 | 2.3267 | 38.67 | 2 | 33.0 | 0.7 | 27.3 | 10.4 |
| −1 2 3 | 2.3158 | 38.86 | 2 | 71.6 | 3.2 | 41.8 | 24.1 |
| 1 0 4 | 2.2833 | 39.43 | 2 | 113.4 | 7.8 | 26.0 | 9.1 |
| 2 1 0 | 2.2623 | 39.81 | 2 | 231.2 | 31.7 | 81.6 | 88.0 |
| 1 4 1 | 2.2440 | 40.15 | 2 | 125.8 | 9.2 | 31.6 | 13.0 |
| 2 1 1 | 2.2381 | 40.26 | 2 | 122.3 | 8.7 | 71.2 | 65.7 |
| 2 0 0 | 2.2280 | 40.45 | 2 | 84.3 | 4.1 | 27.9 | 10.0 |
| 0 4 2 | 2.2204 | 40.60 | 2 | 147.1 | 12.3 | 15.4 | 3.0 |
| −1 3 2 | 2.2035 | 40.92 | 2 | 198.1 | 21.9 | 49.9 | 31.3 |
| 1 −2 3 | 2.1987 | 41.02 | 2 | 58.7 | 1.9 | 44.8 | 25.2 |
| 1 1 −4 | 2.1605 | 41.78 | 2 | 191.9 | 19.6 | 70.0 | 59.4 |
| 1 4 2 | 2.1546 | 41.90 | 2 | 129.2 | 8.9 | 7.0 | 0.6 |
| 1 4 −1 | 2.1325 | 42.35 | 2 | 113.6 | 6.7 | 37.6 | 16.8 |
| 1 −1 4 | 2.1245 | 42.52 | 2 | 61.0 | 1.9 | 21.8 | 5.6 |
| 2 1 2 | 2.1213 | 42.58 | 2 | 101.5 | 5.3 | 40.8 | 19.5 |
| 0 1 5 | 2.0901 | 43.25 | 2 | 113.0 | 6.3 | 51.2 | 30.0 |
| 1 −3 2 | 2.0900 | 43.25 | 2 | 205.3 | 20.8 | 54.4 | 33.8 |
| 2 −1 0 | 2.0824 | 43.42 | 2 | 131.3 | 8.4 | 25.0 | 7.1 |
| 2 0 2 | 2.0719 | 43.65 | 2 | 171.1 | 14.1 | 20.8 | 4.9 |
| 2 2 2 | 2.0646 | 43.81 | 2 | 130.7 | 8.2 | 16.1 | 2.9 |
| 0 4 3 | 2.0443 | 44.27 | 2 | 99.0 | 4.6 | 24.0 | 6.3 |
| −2 1 1 | 2.0412 | 44.34 | 2 | 56.9 | 1.5 | 25.9 | 7.3 |
| 0 4 −2 | 2.0398 | 44.37 | 2 | 163.6 | 12.5 | 28.6 | 8.9 |
| 1 3 4 | 2.0357 | 44.47 | 2 | 239.6 | 26.6 | 81.7 | 72.6 |
| 2 0 −2 | 2.0276 | 44.66 | 2 | 170.4 | 13.3 | 15.5 | 2.6 |
| −1 2 4 | 2.0113 | 45.04 | 2 | 191.0 | 16.4 | 33.7 | 12.0 |
| 1 2 −4 | 2.0021 | 45.26 | 2 | 32.6 | 0.5 | 23.2 | 5.7 |
| 1 4 3 | 1.9977 | 45.36 | 2 | 130.4 | 7.5 | 58.6 | 36.1 |
| 0 2 5 | 1.9926 | 45.48 | 2 | 114.8 | 5.8 | 18.2 | 3.5 |
| 0 1 −5 | 1.9907 | 45.53 | 2 | 99.3 | 4.3 | 33.0 | 11.4 |
| 2 3 0 | 1.9895 | 45.56 | 2 | 86.4 | 3.3 | 33.3 | 11.5 |
| 1 4 −2 | 1.9686 | 46.07 | 2 | 179.5 | 13.8 | 50.1 | 25.7 |
| −2 1 2 | 1.9327 | 46.98 | 2 | 24.9 | 0.3 | 27.8 | 7.6 |
| 2 3 −1 | 1.9195 | 47.32 | 2 | 138.5 | 7.7 | 26.2 | 6.7 |
| −1 4 1 | 1.9189 | 47.34 | 2 | 149.0 | 8.9 | 55.4 | 30.0 |
| 1 0 5 | 1.9139 | 47.47 | 2 | 172.1 | 11.8 | 67.0 | 43.6 |
| 1 −2 4 | 1.9090 | 47.60 | 2 | 207.3 | 17.1 | 69.1 | 46.3 |
| 2 0 3 | 1.9028 | 47.76 | 2 | 53.0 | 1.1 | 26.0 | 6.5 |
| 1 −3 3 | 1.8882 | 48.15 | 2 | 22.3 | 0.2 | 32.3 | 9.9 |
| 2 −2 0 | 1.8801 | 48.37 | 2 | 75.2 | 2.2 | 35.7 | 12.0 |
| 1 0 −5 | 1.8704 | 48.64 | 2 | 132.8 | 6.7 | 43.0 | 17.2 |
| 0 5 1 | 1.8686 | 48.69 | 2 | 34.5 | 0.4 | 37.6 | 13.2 |
| 1 −4 1 | 1.8642 | 48.81 | 2 | 118.6 | 5.3 | 43.7 | 17.7 |
| 0 5 0 | 1.8603 | 48.92 | 2 | 193.6 | 14.0 | 37.8 | 13.2 |
| −2 2 1 | 1.8572 | 49.01 | 2 | 110.7 | 4.6 | 24.4 | 5.5 |
| 2 0 −3 | 1.8518 | 49.16 | 2 | 58.9 | 1.3 | 38.5 | 13.6 |
| 2 −2 1 | 1.8438 | 49.39 | 2 | 124.0 | 5.6 | 22.7 | 4.7 |
| 0 3 5 | 1.8320 | 49.73 | 2 | 129.3 | 6.0 | 55.3 | 27.5 |
| 1 3 −4 | 1.8023 | 50.60 | 2 | 180.6 | 11.3 | 51.9 | 23.5 |
| 2 −1 3 | 1.7892 | 51.00 | 2 | 115.1 | 4.5 | 26.9 | 6.2 |
| −2 1 3 | 1.7853 | 51.12 | 2 | 120.2 | 4.9 | 44.6 | 17.0 |
| −2 2 2 | 1.7809 | 51.26 | 2 | 84.4 | 2.4 | 44.6 | 17.0 |
| 2 4 0 | 1.7790 | 51.31 | 2 | 145.7 | 7.1 | 46.1 | 18.2 |
| 1 5 −1 | 1.7748 | 51.45 | 2 | 129.2 | 5.6 | 40.1 | 13.7 |
| 2 1 4 | 1.7613 | 51.87 | 2 | 136.3 | 6.1 | 16.2 | 2.2 |
| 1 −4 2 | 1.7586 | 51.95 | 2 | 19.2 | 0.1 | 27.4 | 6.3 |
| −1 4 3 | 1.7442 | 52.42 | 2 | 119.4 | 4.5 | 48.3 | 19.2 |
| 1 5 3 | 1.7181 | 53.27 | 2 | 118.7 | 4.3 | 34.3 | 9.4 |
| 1 −3 4 | 1.6894 | 54.25 | 2 | 67.4 | 1.3 | 34.1 | 9.1 |
| 0 1 −6 | 1.6773 | 54.68 | 2 | 137.6 | 5.5 | 43.2 | 14.3 |
| 2 0 −4 | 1.6705 | 54.92 | 2 | 85.0 | 2.1 | 40.2 | 12.4 |
| 2 1 −4 | 1.6628 | 55.19 | 2 | 139.8 | 5.5 | 20.7 | 3.3 |
| 2 4 3 | 1.6607 | 55.27 | 2 | 108.6 | 3.3 | 31.7 | 7.6 |
| 2 4 −2 | 1.6297 | 56.41 | 2 | 16.9 | 0.1 | 41.1 | 12.4 |
| −2 3 2 | 1.6095 | 57.19 | 2 | 65.7 | 1.1 | 32.5 | 7.6 |
| 0 5 4 | 1.6040 | 57.40 | 2 | 108.1 | 3.0 | 30.6 | 6.7 |
| 2 −3 2 | 1.5736 | 58.62 | 2 | 120.2 | 3.6 | 34.5 | 8.2 |
| 2 2 5 | 1.5709 | 58.73 | 2 | 88.7 | 1.9 | 28.7 | 5.7 |
| 0 5 −3 | 1.5683 | 58.83 | 2 | 28.0 | 0.2 | 30.9 | 6.5 |
| 1 5 −3 | 1.5490 | 59.64 | 2 | 56.2 | 0.8 | 39.7 | 10.6 |
| 0 6 2 | 1.5346 | 60.26 | 2 | 133.2 | 4.1 | 41.7 | 11.5 |
| 2 5 −1 | 1.5324 | 60.35 | 2 | 5.2 | 0.0 | 28.5 | 5.4 |
| 0 4 6 | 1.4768 | 62.88 | 2 | 127.4 | 3.4 | 35.2 | 7.7 |
| 3 0 1 | 1.4767 | 62.88 | 2 | 94.6 | 1.9 | 33.4 | 6.9 |
| 3 1 2 | 1.4702 | 63.19 | 2 | 68.2 | 1.0 | 38.1 | 9.0 |
| 1 4 6 | 1.4649 | 63.45 | 2 | 71.9 | 1.1 | 33.3 | 6.8 |
| 3 2 2 | 1.4645 | 63.47 | 2 | 10.2 | 0.0 | 34.5 | 7.3 |
| 2 −4 1 | 1.4544 | 63.96 | 2 | 50.3 | 0.5 | 37.4 | 8.5 |
| 0 6 −2 | 1.4421 | 64.57 | 2 | 124.7 | 3.1 | 39.6 | 9.4 |
| 1 4 −5 | 1.4397 | 64.69 | 2 | 88.1 | 1.5 | 29.9 | 5.3 |
| 2 4 5 | 1.4355 | 64.91 | 2 | 94.2 | 1.8 | 44.8 | 11.9 |
| 1 2 7 | 1.4342 | 64.97 | 2 | 73.5 | 1.1 | 48.9 | 14.2 |
| 3 0 −2 | 1.4176 | 65.83 | 2 | 86.9 | 1.4 | 31.3 | 5.7 |
| 3 3 −1 | 1.4169 | 65.86 | 2 | 38.5 | 0.3 | 38.7 | 8.7 |
| 2 2 6 | 1.4160 | 65.91 | 2 | 64.8 | 0.8 | 32.4 | 6.1 |
| 2 −4 2 | 1.4043 | 66.53 | 2 | 74.6 | 1.0 | 31.5 | 5.7 |
| 1 0 −7 | 1.4026 | 66.62 | 2 | 116.9 | 2.6 | 42.8 | 10.5 |
| 2 6 2 | 1.3931 | 67.14 | 2 | 78.5 | 1.1 | 41.5 | 9.8 |
| 2 0 6 | 1.3923 | 67.18 | 2 | 134.6 | 3.3 | 41.5 | 9.7 |
| 1 −6 0 | 1.3877 | 67.43 | 2 | 2.2 | 0.0 | 35.4 | 7.1 |
| 3 4 0 | 1.3703 | 68.41 | 2 | 128.2 | 2.9 | 33.7 | 6.3 |
| 1 7 1 | 1.3526 | 69.43 | 2 | 51.2 | 0.4 | 31.6 | 5.4 |
| −1 4 6 | 1.3462 | 69.81 | 2 | 19.8 | 0.1 | 47.1 | 11.9 |
| 3 −2 0 | 1.3456 | 69.84 | 2 | 72.3 | 0.9 | 37.3 | 7.5 |

### Limits

As a test, six supercells were drawn from the harmonic phonons' own distribution of displacements, with zero-point motion. This is the rms force that the harmonic constants miss in them, as a share of the whole, at the first of 100, 300 and 600 K where it passes 40%. The test's supercell is smaller than the phonons', and has harmonic constants of its own. A large share need not shift an element's mean frequency much.

| T (K) | All atoms of S16 | B | F | Ag | Pb |
| --- | --- | --- | --- | --- | --- |
| 100 | 29% | 24% | 33% | 43% | 23% |
| 300 | 51% | 32% | 60% | 75% | 42% |

Texture, absorption, anomalous scattering and diffuse scattering are left out. Neutrons are strongly absorbed by natural B, and that absorption is left out. With the force constants interpolated between the supercell's own wave vectors, S16 has imaginary modes down to 0.31i THz, which are left out of any sum that meets them. At q = (−1/12, −1/12, −1/12) in the conventional cell's reciprocal axes, interpolation gives 0.31i THz, and a supercell that holds that wave vector gives 0.28 THz. So that mode is an artefact of the interpolation. False softness tends to overstate the atoms' thermal motion, and makes other values that hang on the lowest modes less sure. In S16 51% of the rms force at 300 K isn't harmonic, so its values at that temperature and above are rough. For Ag in S16 43% of the rms force isn't harmonic at 100 K, so that element's motion is rough from there. No separate long-range electric term is added to the phonons, so the splitting of longitudinal from transverse optical modes is missing at Γ and rough near it.

## Local structure and the atoms' vibrations of polymorph S16

The phonons here are calculated in the learned interatomic potential that was used for the structure search.

Total scattering and X-ray absorption fine structure see distances between atoms, blurred by vibration. Neighbours tend to move together, so the blur is less than their separate motions would give. For two atoms joined by the unit vector d, the mean square relative displacement is σ² = d·U₁·d + d·U₂·d − 2⟨(d·u₁)(d·u₂)⟩, where U is an atom's own mean square displacement and the last term is summed over all the phonons with their phases.

### Polymorph S16

The phonons are the learned potential's, from a supercell of 2720 atoms and a mesh of 14×6×6 wave vectors. Distances are those of its static structure, with no thermal expansion.

#### Near contacts

Each row is a set of contacts that symmetry makes equal, in the first shell of its two elements. Two elements are listed if their shortest distance is within 1.25 times the larger of their nearest-neighbour distances. A shell ends at the widest gap in their distances that begins within 1.35 times the shortest. σ² is in Å². The last column is the share of the two atoms' separate motion at 300 K that their moving together removes.

| Pair | Length (Å) | In the primitive cell | σ² at 20 K | σ² at 100 K | σ² at 200 K | σ² at 300 K | σ² at 450 K | σ² at 600 K | Correlation |
| --- | --- | --- | --- | --- | --- | --- | --- | --- | --- |
| B–F | 1.366 | 1 | 0.0022 | 0.0022 | 0.0022 | 0.0023 | 0.0024 | 0.0026 | 95% |
| B–F | 1.367 | 1 | 0.0022 | 0.0022 | 0.0022 | 0.0023 | 0.0024 | 0.0026 | 95% |
| B–F | 1.370 | 1 | 0.0022 | 0.0022 | 0.0022 | 0.0023 | 0.0024 | 0.0027 | 96% |
| B–F | 1.371 | 1 | 0.0022 | 0.0022 | 0.0022 | 0.0023 | 0.0024 | 0.0027 | 96% |
| B–F | 1.374 | 1 | 0.0022 | 0.0023 | 0.0023 | 0.0023 | 0.0025 | 0.0028 | 95% |
| B–F | 1.374 | 1 | 0.0022 | 0.0023 | 0.0023 | 0.0023 | 0.0025 | 0.0028 | 95% |
| B–F | 1.381 | 1 | 0.0023 | 0.0023 | 0.0023 | 0.0024 | 0.0026 | 0.0029 | 95% |
| B–F | 1.381 | 1 | 0.0023 | 0.0023 | 0.0023 | 0.0024 | 0.0026 | 0.0029 | 95% |
| B–F | 1.391 | 1 | 0.0024 | 0.0024 | 0.0024 | 0.0025 | 0.0027 | 0.0031 | 94% |
| B–F | 1.395 | 1 | 0.0024 | 0.0024 | 0.0025 | 0.0026 | 0.0028 | 0.0031 | 95% |
| B–F | 1.397 | 1 | 0.0024 | 0.0025 | 0.0025 | 0.0026 | 0.0028 | 0.0032 | 93% |
| B–F | 1.397 | 1 | 0.0024 | 0.0024 | 0.0025 | 0.0026 | 0.0028 | 0.0031 | 95% |
| B–F | 1.398 | 1 | 0.0024 | 0.0025 | 0.0025 | 0.0026 | 0.0028 | 0.0032 | 94% |
| B–F | 1.398 | 1 | 0.0024 | 0.0025 | 0.0025 | 0.0026 | 0.0028 | 0.0032 | 93% |
| B–F | 1.407 | 1 | 0.0025 | 0.0025 | 0.0026 | 0.0026 | 0.0029 | 0.0033 | 93% |
| B–F | 1.408 | 1 | 0.0025 | 0.0025 | 0.0026 | 0.0027 | 0.0029 | 0.0033 | 92% |
| B–F | 1.409 | 1 | 0.0025 | 0.0026 | 0.0026 | 0.0027 | 0.0030 | 0.0034 | 94% |
| B–F | 1.409 | 1 | 0.0025 | 0.0026 | 0.0026 | 0.0027 | 0.0030 | 0.0034 | 93% |
| B–F | 1.412 | 1 | 0.0026 | 0.0026 | 0.0026 | 0.0027 | 0.0030 | 0.0034 | 93% |
| B–F | 1.412 | 1 | 0.0026 | 0.0026 | 0.0026 | 0.0028 | 0.0030 | 0.0034 | 94% |
| B–F | 1.424 | 1 | 0.0027 | 0.0027 | 0.0028 | 0.0029 | 0.0032 | 0.0037 | 93% |
| B–F | 1.425 | 1 | 0.0027 | 0.0027 | 0.0028 | 0.0029 | 0.0032 | 0.0037 | 93% |
| B–F | 1.425 | 1 | 0.0027 | 0.0027 | 0.0028 | 0.0029 | 0.0033 | 0.0037 | 93% |
| B–F | 1.425 | 1 | 0.0027 | 0.0027 | 0.0028 | 0.0029 | 0.0032 | 0.0037 | 92% |
| Ag–F | 2.390 | 1 | 0.0047 | 0.0061 | 0.0095 | 0.0133 | 0.0194 | 0.0255 | 78% |
| Ag–F | 2.402 | 1 | 0.0048 | 0.0063 | 0.0099 | 0.0139 | 0.0202 | 0.0267 | 78% |
| Ag–F | 2.433 | 1 | 0.0044 | 0.0064 | 0.0105 | 0.0149 | 0.0218 | 0.0288 | 73% |
| Ag–F | 2.435 | 1 | 0.0044 | 0.0065 | 0.0107 | 0.0152 | 0.0222 | 0.0293 | 72% |
| Ag–F | 2.460 | 1 | 0.0052 | 0.0081 | 0.0138 | 0.0198 | 0.0291 | 0.0385 | 78% |
| Ag–F | 2.461 | 1 | 0.0052 | 0.0081 | 0.0137 | 0.0196 | 0.0289 | 0.0382 | 78% |
| Ag–F | 2.517 | 1 | 0.0060 | 0.0097 | 0.0168 | 0.0243 | 0.0359 | 0.0475 | 63% |
| Ag–F | 2.610 | 1 | 0.0075 | 0.0150 | 0.0273 | 0.0401 | 0.0595 | 0.0791 | 43% |
| Ag–F | 2.644 | 1 | 0.0087 | 0.0166 | 0.0302 | 0.0444 | 0.0660 | 0.0876 | 43% |
| Ag–F | 2.728 | 1 | 0.0091 | 0.0223 | 0.0418 | 0.0618 | 0.0921 | 0.1225 | 32% |
| Ag–F | 2.731 | 1 | 0.0091 | 0.0221 | 0.0414 | 0.0612 | 0.0912 | 0.1213 | 32% |
| Ag–F | 2.759 | 1 | 0.0094 | 0.0197 | 0.0364 | 0.0536 | 0.0798 | 0.1060 | 34% |
| Ag–F | 2.903 | 1 | 0.0125 | 0.0323 | 0.0614 | 0.0912 | 0.1361 | 0.1812 | 6% |
| Ag–F | 2.924 | 1 | 0.0164 | 0.0529 | 0.1028 | 0.1533 | 0.2292 | 0.3053 | 3% |
| Ag–F | 3.002 | 1 | 0.0124 | 0.0328 | 0.0624 | 0.0926 | 0.1382 | 0.1840 | 1% |
| Ag–F | 3.025 | 1 | 0.0185 | 0.0624 | 0.1217 | 0.1815 | 0.2717 | 0.3619 | −12% |
| Pb–F | 2.492 | 1 | 0.0038 | 0.0055 | 0.0089 | 0.0126 | 0.0184 | 0.0243 | 74% |
| Pb–F | 2.502 | 1 | 0.0039 | 0.0056 | 0.0090 | 0.0128 | 0.0186 | 0.0245 | 73% |
| Pb–F | 2.519 | 1 | 0.0039 | 0.0058 | 0.0095 | 0.0135 | 0.0197 | 0.0260 | 71% |
| Pb–F | 2.526 | 1 | 0.0042 | 0.0064 | 0.0107 | 0.0153 | 0.0224 | 0.0296 | 60% |
| Pb–F | 2.535 | 1 | 0.0043 | 0.0066 | 0.0111 | 0.0158 | 0.0231 | 0.0306 | 56% |
| Pb–F | 2.540 | 1 | 0.0041 | 0.0063 | 0.0105 | 0.0150 | 0.0219 | 0.0290 | 70% |
| Pb–F | 2.575 | 1 | 0.0046 | 0.0076 | 0.0130 | 0.0187 | 0.0275 | 0.0364 | 50% |
| Pb–F | 2.587 | 1 | 0.0055 | 0.0079 | 0.0130 | 0.0187 | 0.0274 | 0.0363 | 63% |
| Pb–F | 2.593 | 1 | 0.0047 | 0.0078 | 0.0133 | 0.0192 | 0.0282 | 0.0373 | 54% |
| Pb–F | 2.614 | 1 | 0.0057 | 0.0086 | 0.0145 | 0.0210 | 0.0308 | 0.0408 | 63% |
| Pb–F | 2.618 | 1 | 0.0058 | 0.0087 | 0.0147 | 0.0212 | 0.0312 | 0.0414 | 56% |
| Pb–F | 2.632 | 1 | 0.0050 | 0.0087 | 0.0153 | 0.0221 | 0.0326 | 0.0432 | 47% |
| Pb–F | 2.642 | 1 | 0.0058 | 0.0090 | 0.0154 | 0.0222 | 0.0327 | 0.0433 | 58% |
| Pb–F | 2.690 | 1 | 0.0054 | 0.0100 | 0.0177 | 0.0258 | 0.0381 | 0.0505 | 41% |
| Pb–F | 2.710 | 1 | 0.0065 | 0.0105 | 0.0182 | 0.0264 | 0.0390 | 0.0517 | 51% |
| Pb–F | 2.725 | 1 | 0.0066 | 0.0114 | 0.0201 | 0.0292 | 0.0432 | 0.0574 | 38% |
| Pb–F | 2.742 | 1 | 0.0069 | 0.0119 | 0.0210 | 0.0305 | 0.0452 | 0.0600 | 43% |
| Pb–F | 2.752 | 1 | 0.0067 | 0.0113 | 0.0197 | 0.0287 | 0.0424 | 0.0562 | 36% |
| Pb–F | 2.831 | 1 | 0.0068 | 0.0116 | 0.0205 | 0.0298 | 0.0442 | 0.0586 | 34% |
| Pb–F | 2.843 | 1 | 0.0072 | 0.0126 | 0.0224 | 0.0326 | 0.0483 | 0.0642 | 30% |
| Pb–F | 3.204 | 1 | 0.0108 | 0.0266 | 0.0502 | 0.0744 | 0.1110 | 0.1477 | 7% |
| Pb–F | 3.239 | 1 | 0.0103 | 0.0242 | 0.0454 | 0.0673 | 0.1003 | 0.1334 | 12% |

Where a shell is narrow, a measurement sees its thermal σ² and the static variance of its lengths added together. By kind, and split at any gap of over 0.2 Å, these are:

| Pair | Contacts in the primitive cell | Mean length (Å) | Static variance (Å²) | Thermal σ² at 20 K (Å²) | At 300 K | Range of lengths (Å) | Range of σ² at 300 K |
| --- | --- | --- | --- | --- | --- | --- | --- |
| B–F | 24 | 1.396 | 0.0004 | 0.0024 | 0.0026 | 1.366 to 1.425 | 0.0023 to 0.0029 |
| Ag–F | 16 | 2.651 | 0.0464 | 0.0086 | 0.0563 | 2.390 to 3.025 | 0.0133 to 0.1815 |
| Pb–F from 2.49 Å | 20 | 2.633 | 0.0107 | 0.0054 | 0.0216 | 2.492 to 2.843 | 0.0126 to 0.0326 |
| Pb–F from 3.20 Å | 2 | 3.221 | 0.0003 | 0.0105 | 0.0708 | 3.204 to 3.239 | 0.0673 to 0.0744 |

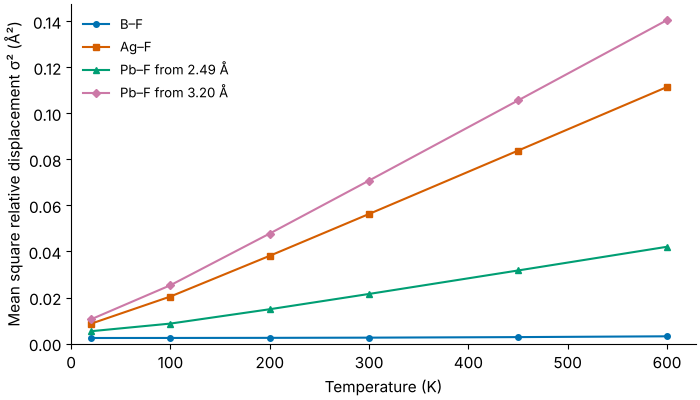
The mean σ² of each kind of near contact in S16. A stiff bond has a small value that rises slowly.

#### Pair distribution

Every pair within 13.5 Å adds a Gaussian of variance σ² at its distance. With ρᵢⱼ(r) the pairs of two elements per Å and per atom, each counted from both of its atoms, ρ the atoms per Å³ and w an element's weight, G(r) = Σ wᵢ·wⱼ·ρᵢⱼ(r)/(⟨w⟩²·r) − 4πr·ρ. Here ρ = 1/13.045. For X-rays w is taken as the atomic number, and for neutrons it is the natural element's scattering length in pymatgen's table. At 300 K, in 1/Å²:

| r (Å) | X-rays | neutrons |
| --- | --- | --- |
| 1.20 | −1.15 | −1.15 |
| 1.30 | −0.92 | 0.19 |
| 1.40 | 0.16 | 5.15 |
| 1.50 | −1.21 | −0.43 |
| 1.60 | −1.54 | −1.53 |
| 1.70 | −1.64 | −1.64 |
| 1.80 | −1.73 | −1.73 |
| 1.90 | −1.82 | −1.83 |
| 2.00 | −1.91 | −1.92 |
| 2.10 | −1.90 | −1.86 |
| 2.20 | −0.72 | 0.68 |
| 2.30 | 1.10 | 3.58 |
| 2.40 | 1.06 | 0.17 |
| 2.50 | 2.14 | 0.09 |
| 2.60 | 2.23 | 0.39 |
| 2.70 | 1.33 | 0.30 |
| 2.80 | 0.30 | 0.07 |
| 2.90 | −0.55 | −0.21 |
| 3.00 | −1.14 | −0.46 |
| 3.10 | −1.43 | −0.59 |
| 3.20 | −1.44 | −0.55 |
| 3.30 | −1.38 | −0.49 |
| 3.40 | −1.48 | −0.55 |
| 3.50 | −1.61 | −0.64 |
| 3.60 | −1.53 | −0.56 |
| 3.70 | −1.12 | −0.19 |
| 3.80 | −0.66 | 0.23 |
| 3.90 | −0.38 | 0.43 |
| 4.00 | −0.07 | 0.52 |
| 4.10 | 0.46 | 0.63 |
| 4.20 | 1.17 | 0.72 |
| 4.30 | 2.08 | 0.82 |
| 4.40 | 3.05 | 0.96 |
| 4.50 | 3.41 | 1.06 |
| 4.60 | 2.75 | 1.03 |
| 4.70 | 1.62 | 0.89 |
| 4.80 | 0.56 | 0.65 |
| 4.90 | −0.38 | 0.33 |
| 5.00 | −1.19 | 0.01 |
| 5.10 | −1.78 | −0.25 |
| 5.20 | −2.16 | −0.49 |
| 5.30 | −2.34 | −0.72 |
| 5.40 | −2.32 | −0.85 |
| 5.50 | −2.09 | −0.85 |
| 5.60 | −1.59 | −0.73 |
| 5.70 | −0.72 | −0.53 |
| 5.80 | 0.38 | −0.32 |
| 5.90 | 1.21 | −0.21 |
| 6.00 | 1.36 | −0.25 |
| 6.10 | 1.04 | −0.35 |
| 6.20 | 0.75 | −0.43 |
| 6.30 | 0.70 | −0.41 |
| 6.40 | 0.84 | −0.30 |
| 6.50 | 1.08 | −0.16 |
| 6.60 | 1.30 | −0.01 |
| 6.70 | 1.45 | 0.16 |
| 6.80 | 1.45 | 0.34 |
| 6.90 | 1.20 | 0.45 |
| 7.00 | 0.71 | 0.43 |
| 7.10 | 0.09 | 0.30 |
| 7.20 | −0.46 | 0.16 |
| 7.30 | −0.83 | 0.10 |
| 7.40 | −0.98 | 0.16 |
| 7.50 | −1.00 | 0.30 |
| 7.60 | −1.01 | 0.40 |
| 7.70 | −1.07 | 0.41 |
| 7.80 | −1.15 | 0.33 |
| 7.90 | −1.20 | 0.22 |
| 8.00 | −1.21 | 0.12 |

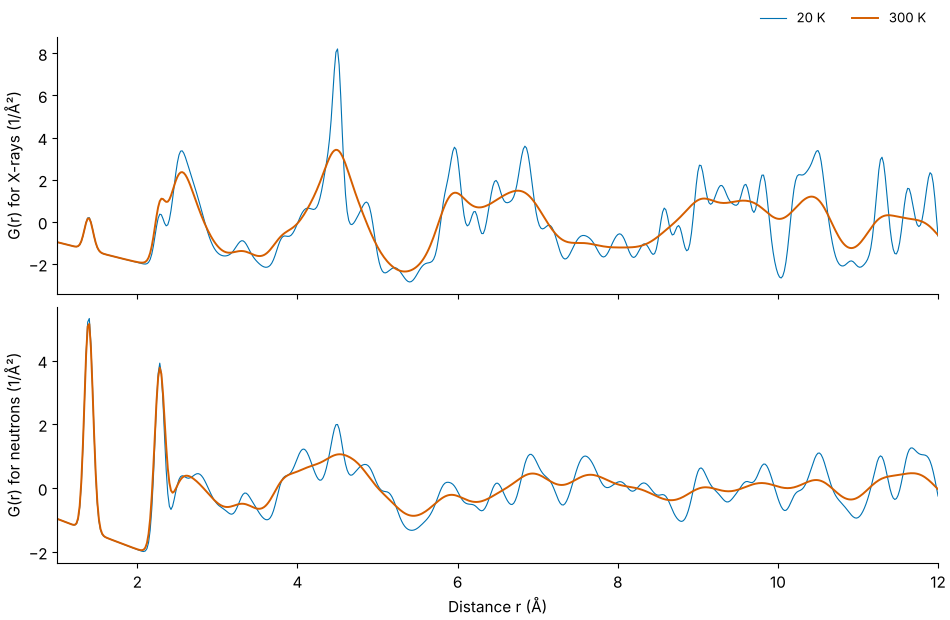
The reduced pair distribution function of S16 at 20 and 300 K, weighted for X-rays and for neutrons. The peaks' widths come from harmonic vibration alone, with no instrument's blur.

#### Kinetic energies and isotopes

An atom's kinetic energy K is half of its share of every mode's energy, and its mean force constant is its mass times its mean square angular frequency. K exceeds the classical 3kT/2 by an amount that, when hot, goes as the force constant over the mass, so among one element's sites the stiffest draws the heavy isotopes most. Modes too soft to count elsewhere are given their classical energy here. For a nominal isotope one unit heavier than the element's mean mass m, whether or not it has one, ln β = (K/kT − 3/2)/(m + 1), to first order in the mass. For the first site below at 300 K that is (91.153/25.852 − 1.5)/(10.81 + 1) = 171.55×10⁻³. Between two phases at equilibrium the difference of their 1000 ln β is the vibrational part of the fractionation, per thousand. In the heaviest elements the nucleus's size matters more.

| Element | Atoms | Nearest neighbour (Å) | K at 20 K (meV) | K at 300 K | K at 600 K | Force constant (N/m) | 1000 ln β at 300 K | At 600 K |
| --- | --- | --- | --- | --- | --- | --- | --- | --- |
| B | 1 | 1.374 | 85.948 | 91.153 | 110.210 | 620 | 171.55 | 53.48 |
| B | 1 | 1.374 | 85.964 | 91.168 | 110.225 | 620 | 171.59 | 53.50 |
| B | 1 | 1.371 | 85.934 | 91.097 | 110.156 | 619 | 171.36 | 53.39 |
| B | 1 | 1.366 | 85.826 | 90.921 | 110.005 | 616 | 170.79 | 53.14 |
| B | 1 | 1.367 | 85.820 | 90.926 | 110.010 | 616 | 170.80 | 53.15 |
| B | 1 | 1.370 | 85.945 | 91.154 | 110.203 | 620 | 171.55 | 53.47 |
| F | 1 | 1.374 | 32.699 | 51.952 | 85.115 | 242 | 25.48 | 7.31 |
| F | 1 | 1.397 | 32.024 | 50.987 | 84.439 | 218 | 23.62 | 6.66 |
| F | 1 | 1.398 | 31.958 | 50.969 | 84.429 | 218 | 23.58 | 6.65 |
| F | 1 | 1.374 | 32.608 | 51.908 | 85.088 | 241 | 25.40 | 7.28 |
| F | 1 | 1.397 | 31.708 | 51.072 | 84.494 | 220 | 23.78 | 6.71 |
| F | 1 | 1.398 | 31.518 | 50.962 | 84.427 | 218 | 23.57 | 6.64 |
| F | 1 | 1.381 | 32.323 | 51.679 | 84.929 | 236 | 24.95 | 7.13 |
| F | 1 | 1.381 | 32.425 | 51.721 | 84.953 | 237 | 25.03 | 7.15 |
| F | 1 | 1.371 | 33.354 | 52.214 | 85.278 | 248 | 25.99 | 7.47 |
| F | 1 | 1.366 | 33.264 | 52.262 | 85.328 | 250 | 26.08 | 7.52 |
| F | 1 | 1.367 | 33.226 | 52.230 | 85.309 | 249 | 26.02 | 7.50 |
| F | 1 | 1.370 | 33.179 | 52.166 | 85.255 | 247 | 25.89 | 7.45 |
| F | 1 | 1.407 | 32.210 | 51.119 | 84.500 | 220 | 23.87 | 6.72 |
| F | 1 | 1.425 | 32.127 | 50.626 | 84.131 | 207 | 22.92 | 6.36 |
| F | 1 | 1.391 | 32.931 | 51.742 | 84.918 | 235 | 25.07 | 7.12 |
| F | 1 | 1.409 | 32.510 | 51.012 | 84.407 | 217 | 23.66 | 6.63 |
| F | 1 | 1.412 | 32.534 | 50.972 | 84.372 | 215 | 23.59 | 6.59 |
| F | 1 | 1.424 | 32.017 | 50.573 | 84.110 | 206 | 22.81 | 6.34 |
| F | 1 | 1.395 | 32.813 | 51.712 | 84.888 | 233 | 25.02 | 7.09 |
| F | 1 | 1.409 | 32.271 | 51.013 | 84.406 | 216 | 23.67 | 6.63 |
| F | 1 | 1.425 | 32.043 | 50.629 | 84.135 | 207 | 22.92 | 6.36 |
| F | 1 | 1.408 | 32.448 | 51.155 | 84.513 | 220 | 23.94 | 6.73 |
| F | 1 | 1.412 | 32.327 | 50.974 | 84.372 | 215 | 23.59 | 6.59 |
| F | 1 | 1.425 | 31.892 | 50.525 | 84.077 | 205 | 22.72 | 6.31 |
| Ag | 1 | 2.390 | 6.474 | 39.256 | 77.800 | 42 | 0.17 | 0.04 |
| Ag | 1 | 2.433 | 6.425 | 39.248 | 77.795 | 41 | 0.17 | 0.04 |
| Pb | 1 | 2.502 | 6.847 | 39.303 | 77.827 | 91 | 0.10 | 0.03 |
| Pb | 1 | 2.492 | 6.713 | 39.284 | 77.817 | 87 | 0.09 | 0.02 |

### Limits

As a test, six supercells were drawn from the harmonic phonons' own distribution of displacements, with zero-point motion. This is the rms force that the harmonic constants miss in them, as a share of the whole, at the first of 100, 300 and 600 K where it passes 40%. The test's supercell is smaller than the phonons', and has harmonic constants of its own. A large share need not shift an element's mean frequency much.

| T (K) | All atoms of S16 | B | F | Ag | Pb |
| --- | --- | --- | --- | --- | --- |
| 100 | 29% | 24% | 33% | 43% | 23% |
| 300 | 51% | 32% | 60% | 75% | 42% |

The motion is harmonic, so the peaks are symmetric. These values have no error bar of their own. With the force constants interpolated between the supercell's own wave vectors, S16 has imaginary modes down to 0.31i THz, which are left out of any sum that meets them. At q = (−1/12, −1/12, −1/12) in the conventional cell's reciprocal axes, interpolation gives 0.31i THz, and a supercell that holds that wave vector gives 0.28 THz. So that mode is an artefact of the interpolation. False softness tends to overstate the atoms' thermal motion, and makes other values that hang on the lowest modes less sure. In S16 51% of the rms force at 300 K isn't harmonic, so its values at that temperature and above are rough. For Ag in S16 43% of the rms force isn't harmonic at 100 K, so that element's motion is rough from there. No separate long-range electric term is added to the phonons, so the splitting of longitudinal from transverse optical modes is missing at Γ and rough near it. The Ag–F shell has no clear end, as the next distance after 3.025 Å is 3.228 Å. Neutrons are strongly absorbed by natural B, and that absorption is left out.
